# Simulated properties of Na4MnSiPt2Pb4CSeF36, polymorph F1 (part 1 of 3)

The nominal charges in Na4MnSiPt2Pb4CSeF36 are Na +1, Mn +4, Si +4, Pt +4, Pb +2, C +4, Se +4 and F -1. A structure search gave the polymorphs and their orderings their names. “The learned potential” is the interatomic potential of that search. PET-MAD and PET-OMat are open learned potentials, and are named wherever they're used. Our DFT code, like VASP, is a plane-wave DFT code. r²SCAN+EpsX is a hybrid whose share of exact exchange is set by the crystal's calculated ε∞. These logs supplement a report on the compound, whose other calculations supply the inputs that aren't derived here.

F1-1, one ordering of polymorph F1, as relaxed in r²SCAN+rVV10 with no U, in fractional coordinates:
P1; a 7.785, b 9.739, c 10.555, α 110.5, β 104.4, γ 105.7
Na 0.025 0.934 0.816
Na 0.731 0.855 0.118
Na 0.561 0.737 0.362
Na 0.483 0.152 0.549
Mn 0.880 0.084 0.528
Si 0.665 0.533 0.605
Pt 0.402 0.405 0.999
Pt 0.247 0.880 0.113
Pb 0.866 0.427 0.939
Pb 0.191 0.486 0.685
Pb 0.744 0.313 0.288
Pb 0.159 0.252 0.227
C 0.127 0.735 0.433
Se 0.570 0.005 0.861
F 0.301 0.032 0.311
F 0.863 0.497 0.583
F 0.450 0.480 0.207
F 0.544 0.834 0.902
F 0.840 0.113 0.179
F 0.749 0.167 0.425
F 0.650 0.984 0.528
F 0.121 0.715 0.549
F 0.619 0.588 0.030
F 0.802 0.697 0.758
F 0.310 0.959 0.803
F 0.434 0.056 0.109
F 0.677 0.631 0.502
F 0.829 0.914 0.361
F 0.246 0.675 0.384
F 0.451 0.813 0.180
F 0.975 0.374 0.135
F 0.598 0.319 0.033
F 0.932 0.263 0.694
F 0.512 0.869 0.686
F 0.078 0.406 0.423
F 0.649 0.421 0.698
F 0.212 0.496 0.967
F 0.043 0.950 0.050
F 0.054 0.714 0.124
F 0.195 0.220 0.972
F 0.951 0.658 0.330
F 0.824 0.041 0.881
F 0.523 0.356 0.448
F 0.106 0.194 0.521
F 0.594 0.156 0.775
F 0.176 0.733 0.910
F 0.353 0.333 0.794
F 0.992 0.003 0.632
F 0.460 0.555 0.615
F 0.189 0.888 0.466
Na has 5 or 6 F at 2.21–2.62 Å (uncounted ones from 2.71); Mn has 6 F at 1.76–1.84 Å; Si has 6 F at 1.65–1.73 Å; Pt has 6 F at 1.93–1.95 Å; Pb has 5 or 7 F at 2.31–2.78 Å (uncounted ones from 2.78); Se has 5 F at 1.71–1.97 Å; C has 4 F at 1.32–1.34 Å.
By those neighbours, the Na polyhedra share corners and edges with one another and form isolated groups; no two Mn share an anion; no two Si share an anion; no two Pt share an anion; the Pb polyhedra share corners and edges with one another and form chains; no two Se share an anion; no two C share an anion. All the bonds between cations and anions together form a three-dimensional network.

A calculation below may use another cell or other axes, or relax the structure again.

## Magnetism of Na4MnSiPt2Pb4CSeF36, polymorph F1

These runs look for the magnetic ground state. They fix a Hubbard U, try several fillings of the open shells, and go on to compare spin orders where there are any to compare.

Starting structure, polymorph F1 (a further ordering), as r²SCAN+rVV10 relaxed it
atoms  volume (Å³ an atom)
50     13.232

Our DFT code, linear response in r²SCAN+U, polymorph F1, in a first state, with U in = Mn 4.0 eV, Pt 4.0 eV, cell repeated 1×1×1
Crystal: 50 atoms, lattice volume = 661.601 Å³
Mn (atom 42 and its equivalents): n₀ = 4.7050, χ₀ = -0.2691 eV⁻¹, χ = -0.1085 eV⁻¹, U = 5.501 eV
Pt (atom 44 and its equivalents): n₀ = 7.6455, χ₀ = -0.1860 eV⁻¹, χ = -0.1145 eV⁻¹, U = 3.358 eV
Pt (atom 45 and its equivalents): n₀ = 7.6424, χ₀ = -0.1873 eV⁻¹, χ = -0.1150 eV⁻¹, U = 3.354 eV

Our DFT code, linear response in r²SCAN+U, polymorph F1, in the lowest state of the search below, with U in = Mn 5.5 eV, Pt 3.36 eV, cell repeated 1×1×1
Crystal: 50 atoms, lattice volume = 661.601 Å³
Mn (atom 42 and its equivalents): n₀ = 4.6729, χ₀ = -0.2561 eV⁻¹, χ = -0.1055 eV⁻¹, U = 5.578 eV
Pt (atom 44 and its equivalents): n₀ = 7.6484, χ₀ = -0.1864 eV⁻¹, χ = -0.1149 eV⁻¹, U = 3.337 eV
Pt (atom 45 and its equivalents): n₀ = 7.6454, χ₀ = -0.1877 eV⁻¹, χ = -0.1155 eV⁻¹, U = 3.333 eV

U by element, polymorph F1. The U used comes from the state before the last search, as the mean over that element's sites, and the last column is how far it moves when recalculated in that search's lowest state
element  U used (eV)  from             change (eV)
Mn       5.5          linear response  0.08
Pt       3.36         linear response  -0.03

Occupation-matrix control in r²SCAN+U, polymorph F1, Mn with 3 electrons: 12 of 12 starts converged, and the lowest 10 end within 1 meV an ion of each other
above lowest (eV an ion)  gap (eV)  moments (μB)
0.0000                    2.46      Mn +2.65 Pt +0.00,-0.00

Occupation-matrix control in r²SCAN+U, polymorph F1, Pt with 6 electrons: 9 of 9 starts converged, and the lowest 9 end within 1 meV an ion of each other
above lowest (eV an ion)  gap (eV)  moments (μB)
0.0000                    2.47      Mn +2.64 Pt +0.00,+0.00

U-ramping in r²SCAN+U, polymorph F1
share of U  E (eV)         gap (eV)
0           -118152.41733  2.409
0.1         -118151.7111   2.451
0.2         -118151.0086   2.487
0.4         -118149.61507  2.538
0.6         -118148.23731  2.552
0.8         -118146.87594  2.527
1           -118145.53172  2.463

The routes to the ground state at that U, polymorph F1. Each is named for its start, which the run is free to leave. The fillings tried have the nominal charge's count of electrons, or one within an electron of it. Where none of them beat the state that the search began with, an element's lowest filling is that state's
route                          E (eV)         gap (eV)  moments (μB)
lowest of all                  -118145.53174  2.469     Mn +2.64 Pt +0.00,-0.00
each element's lowest filling  -118145.53173  2.467     Mn +2.64 Pt +0.00,-0.00
Our code's search              -118145.53174  2.469     Mn +2.64 Pt +0.00,-0.00
U-ramping                      -118145.53172  2.463     Mn +2.64 Pt +0.00,-0.00

The state that goes on, after relaxation of the cell and atoms in r²SCAN+U+D4, polymorph F1
state      atoms  volume (Å³ an atom)  space group  E (eV)         gap (eV)  moments (μB)
filling 1  50     13.582               P1           -118148.09385  2.326     Mn +2.69 Pt +0.00,-0.00

The primitive cell to which the supercells and wavevectors below refer, and its spins, polymorph F1
a =   7.7380   0.0039  -0.0150  (Å; length 7.738)
b =  -2.7405   9.4947  -0.0187  (Å; length 9.882)
c =  -2.6323  -4.5868   9.2584  (Å; length 10.662)
element  fractional position   moment (μB)
Mn       0.4026 0.4099 0.0132  +2.69

Collinear spin orders in r²SCAN+U, polymorph F1: the lowest 7 of 7, each against parallel spins in its own supercell (rows of the matrix on the primitive cell)
supercell    spins  above parallel (meV a primitive cell)  gap (eV)
100/010/002  ud     -0.001                                 2.35
100/011/002  ud     -0.000                                 2.35
100/020/001  ud     0.000                                  2.35
101/010/002  ud     0.179                                  2.36
101/011/002  ud     0.179                                  2.36
200/010/001  ud     0.180                                  2.36
110/020/001  ud     0.180                                  2.36

The order that is called the lowest from here on, polymorph F1
uu in 100/010/002
It lies 0.001 meV a primitive cell above ud in 100/010/002, and is taken because a near-tie goes to the earlier supercell in a fixed list, and to parallel spins.

Heisenberg fit, E = −Σ J s·s′ over pairs of unit spins within 12.38 Å, polymorph F1: 7 orders, rms energy 0.136 meV, rms miss of an order that is left out 0.006 meV
pair   distance (Å)  pairs a cell  J (meV)  error (meV)
Mn–Mn  7.74–7.74     1             0.090    0.001
Mn–Mn  9.88–9.88     1             0.000    0.001
Mn–Mn  10.66–10.66   1             -0.000   0.001
Mn–Mn  10.71–10.73   2             0.000    0.001
Mn–Mn  11.51–11.51   1             -0.000   0.001
Mn–Mn  11.76–11.76   1             -0.000   0.001

Our DFT code, HSE06, polymorph F1, the lowest order, run in supercell 100/010/002
Crystal: 100 atoms, lattice volume = 1358.167 Å³
Magnetization: 6.0000 μB (422.0000 up, 416.0000 down)
Absolute magnetization: 6.7329 μB (∫|ρ↑−ρ↓|, with the PAW one-centre terms)
E sigma→0 (E₀):  -235993.798201 eV

Our DFT code, HSE06, polymorph F1, a rival (ud in 100/010/002), run in supercell 100/010/002
Crystal: 100 atoms, lattice volume = 1358.167 Å³
Magnetization: 0.0000 μB (419.0000 up, 419.0000 down)
Absolute magnetization: 6.7324 μB (∫|ρ↑−ρ↓|, with the PAW one-centre terms)
E sigma→0 (E₀):  -235993.798203 eV

That rival above the lowest order, polymorph F1. It is the closest among the orders that fit one supercell with the lowest, kept their moments before the hybrid and differ from it in the fitted pairs' alignments. The hybrid's difference is rounded to a hundredth of a meV
functional  meV a primitive cell
r²SCAN+U    -0.001
HSE06       -0.000

Classical Monte Carlo on the fitted couplings, without anisotropy, polymorph F1. The order parameter m is the root of the spins' share in their strongest wavevector, and the other columns are the largest cell's. χ is from the net moment's mean square with nothing subtracted, so in a cell with a net moment it grows with the cell
T (K)   m, 640 spins  m, 1400 spins  m, 4480 spins  C (k_B a spin)  χ (μB/T a spin)  net moment / saturation  wavevector
0.014   0.822         0.839          0.875          1.05            155              0.016                    0 0 0.5
0.0186  0.734         0.753          0.815          1.02            128              0.017                    0 0 0.5
0.0247  0.564         0.724          0.738          0.93            165              0.022                    0 0 0.5
0.0328  0.410         0.457          0.681          0.88            140              0.023                    0 0 0.5
0.0435  0.346         0.355          0.486          0.95            198              0.032                    0 0 0.5
0.0577  0.328         0.281          0.257          1.06            213              0.038                    0 0 0.5
0.0766  0.287         0.264          0.200          0.93            167              0.040                    0 0.188 0.5

Peaks in that Monte Carlo, polymorph F1
spins  peak of m's variance (K)  maximum of smoothed C (K)  its height (k_B a spin)
640    0.04                      0.0186                     1.08
1400   0.03                      0.109                      1.14
4480   0.04                      0.0538                     1.16
peak of m's variance for 8 sets of couplings drawn from the fit's errors, each cooled through half as many temperatures, 640 spins (K): 0.2, 0.1, 0.04, 0.05, 0.11, 0.12, 0.09, 0.08
their standard deviation (K): 0.05
m at the lowest temperature (0.014 K), from the smallest cell to the largest: 0.822, 0.839, 0.875
the largest cell's strongest wavevector at the 15 temperatures below the peak: 0 0 0.5 at 15
its highest m there: 0.875

The lowest order after its own relaxation in r²SCAN+U+D4, polymorph F1. A supercell has its own k-mesh, so this energy doesn't compare with the primitive cell's
state         atoms  volume (Å³ an atom)  space group  E (eV)         gap (eV)  moments (μB)
lowest order  100    13.582               P1           -236296.18831  2.326     Mn +2.69,+2.69 Pt +0.00,-0.00,+0.00,-0.00



Our DFT code, the lowest of the runs with spin–orbit coupling, polymorph F1. Fully relativistic potentials give this energy a zero of its own.
r²SCAN+U gives a shell that isn't half full too little orbital moment, in an f shell by several times, so its orbital and total moments here are unreliable
Magnetization: |M| = 5.9975 μB,  M = (-2.4266, +3.6004, +4.1376) μB
E sigma→0 (E₀):  -235909.612531 eV
--- Hubbard shell moments (per corrected site; Tr N in electrons; μ in μ_B) ---
  shell 0 (Mn): Tr N=4.6675  μ_S=(-1.2386, +1.8373, +2.1120)  μ_L=(+0.0068, -0.0117, -0.0131)  μ=(-1.2318, +1.8256, +2.0989)
  shell 1 (Pt): Tr N=7.6109  μ_S=(-0.0001, +0.0001, +0.0001)  μ_L=(-0.0000, +0.0000, +0.0000)  μ=(-0.0001, +0.0001, +0.0001)
  shell 2 (Pt): Tr N=7.6068  μ_S=(+0.0000, +0.0000, -0.0001)  μ_L=(-0.0000, +0.0000, -0.0000)  μ=(+0.0000, +0.0000, -0.0001)
  shell 3 (Mn): Tr N=4.6675  μ_S=(-1.2386, +1.8373, +2.1120)  μ_L=(+0.0068, -0.0117, -0.0131)  μ=(-1.2318, +1.8256, +2.0989)
  shell 4 (Pt): Tr N=7.6109  μ_S=(-0.0001, +0.0001, +0.0001)  μ_L=(-0.0000, +0.0000, +0.0000)  μ=(-0.0001, +0.0001, +0.0001)
  (the other shells' lines are left out)

Classical Monte Carlo on the fitted couplings, with an anisotropy of 0.0000, 0.0236, 0.0401 meV a spin (the principal values over the cell's 2 spins), polymorph F1. The order parameter m is the root of the spins' share in their strongest wavevector, and the other columns are the largest cell's. χ is from the net moment's mean square with nothing subtracted, so in a cell with a net moment it grows with the cell
T (K)   m, 640 spins  m, 1400 spins  m, 4480 spins  C (k_B a spin)  χ (μB/T a spin)  net moment / saturation  wavevector
0.0904  0.318         0.264          0.216          0.94            10.5             0.011                    0 0.25 0.5
0.12    0.313         0.259          0.212          1.23            9.01             0.012                    0 0.25 0.5
0.161   0.305         0.252          0.205          1.30            8.76             0.013                    0 0.25 0.5
0.214   0.335         0.257          0.183          1.18            65.7             0.043                    0 0.25 0.5
0.285   0.280         0.225          0.168          1.57            86.2             0.053                    0 0.25 0.357
0.379   0.233         0.171          0.106          1.05            33.8             0.037                    0 0 0.429
0.505   0.175         0.129          0.077          0.89            10.6             0.025                    0 0.125 0.643
0.673   0.149         0.107          0.064          0.64            6.71             0.023                    0 0.312 0.571

Peaks in that Monte Carlo, polymorph F1
spins  peak of m's variance (K)  maximum of smoothed C (K)  its height (k_B a spin)
640    0.25                      0.306                      1.86
1400   0.27                      0.306                      1.93
4480   0.29                      0.329                      1.79
peak of m's variance for 8 sets of couplings drawn from the fit's errors, each cooled through half as many temperatures, 640 spins (K): 0.37, 0.32, 0.3, 0.31, 0.33, 0.24, 0.32, 0.31
their standard deviation (K): 0.04
m at the lowest temperature (0.014 K), from the smallest cell to the largest: 0.331, 0.276, 0.226
the largest cell's strongest wavevector at the 43 temperatures below the peak: 0 0.25 0.5 at 38; 0 0.062 0.5 at 2; 0 0.125 0.643 at 1; 0 0.312 0.5 at 1; others at 1
its highest m there: 0.226, too low to establish an order with one wavevector

Our DFT code, high-frequency dielectric tensor by linear response in HSE06, polymorph F1, and the hybrid's share of exact exchange
  2.491    0.014    0.024
  0.014    2.475   -0.024
  0.024   -0.024    2.426
3 / trace = 3 / 7.391 = 0.406
Our DFT code warned that the k-mesh looks too coarse for this response.

On the structure relaxed in r2SCAN+EpsX+D4, polymorph F1 (100 atoms, P1, 13.32 Å³ an atom). The gaps are between the points of a coarse k-mesh, and so are upper limits
method and order              E (eV)         gap (eV)  net moment (μB)  moments (μB)
r2SCAN+EpsX+D4, lowest order  -236191.17806  6.651     6.0              Mn +2.55,+2.55 Pt +0.00,-0.00,+0.00,-0.00
HSE06+D4, lowest order        -236004.17827  4.015     6.0              Mn +2.46,+2.46 Pt +0.00,-0.00,+0.00,-0.00

The lowest order's own cell after that relaxation, and its moments over 0.3 μB, polymorph F1
a =   7.7076  -0.0035  -0.0193  (Å; length 7.708)
b =  -2.7388   9.4178  -0.0150  (Å; length 9.808)
c =  -0.2770   0.3265  18.3517  (Å; length 18.357)
element  fractional position   moment (μB)
Mn       0.3969 0.4058 0.0057  +2.55
Mn       0.8969 0.9058 0.5057  +2.55

### Limits

An order is the lowest only among the collinear ones that were tried, and on the one state of the open shells that they started from. Any temperature is for classical spins with fitted couplings. For an open f shell that isn't half filled, those leave out the shell's large anisotropy, and the temperature is no prediction.

## Charges and bonding of Na4MnSiPt2Pb4CSeF36 in polymorph F1

Values are for ordering F1-1 (P1) alone. It stands for 100% of this polymorph's weight at 300 K, which includes any orderings that have no DFT of their own. In the runs without spin–orbit coupling the net moment is held at 3 μB at first and then released, since a free start once fell into a higher state.

Bader's analysis divides space at the surfaces across which the electron density has no gradient, so that each nucleus has a basin. The basins were found in the density of all electrons, rebuilt from the projector-augmented waves, with the weights of Yu and Trinkle in critic2. The smooth valence density was then added up in them, since a grid can't resolve the cusps at the nuclei.

The cell has 50 atoms, and these vectors in Å, which fix the axes x, y and z and all fractional coordinates: a₁ = (7.7852, -0.0003, -0.0003); a₂ = (-2.6272, 9.3778, -0.0003); a₃ = (-2.6167, -4.5737, 9.1454). The density is that of r²SCAN+rVV10 in VASP at 600 eV, on a 3×2×2 mesh of k-points, and is tabulated on a grid of 144×180×180 points. A Hubbard U − J of 2.5 eV on the d shell of Mn is added, as calculated in VASP for polymorph F3, chosen within the range tried to match HSE06's moment there, and the structure is kept as it was relaxed, without a U and with the relaxation's own spins. The spins are parallel, as in the relaxation, which need not be the lowest order.

```
       N       E                     dE             d eps       ncg     rms          rms(c)
DAV:   1    -0.763069764529E+03   -0.76307E+03   -0.32935E+01 12576   0.404E+01    0.210E+01
DAV:   2    -0.608647727736E+03    0.15442E+03   -0.41050E+01 12496   0.475E+01    0.369E+00
DAV:   3    -0.608748201386E+03   -0.10047E+00   -0.21156E+00 13568   0.817E+00    0.482E+00
DAV:   4    -0.608679470875E+03    0.68731E-01   -0.12466E-01 14472   0.197E+00    0.412E+00
DAV:   5    -0.608645993565E+03    0.33477E-01   -0.32676E-02 14976   0.106E+00    0.310E+00
DAV:   6    -0.608628376301E+03    0.17617E-01   -0.14227E-02 14488   0.693E-01    0.237E+00
DAV:   7    -0.608623101003E+03    0.52753E-02   -0.26518E-03 15000   0.311E-01    0.199E+00
DAV:   8    -0.608619382554E+03    0.37184E-02   -0.14791E-03 14672   0.225E-01    0.172E+00
DAV:   9    -0.608616827702E+03    0.25549E-02   -0.10067E-03 14448   0.187E-01    0.146E+00
DAV:  10    -0.608613601108E+03    0.32266E-02   -0.22409E-03 13752   0.278E-01    0.108E+00
DAV:  11    -0.608612662813E+03    0.93829E-03   -0.50487E-04 15160   0.124E-01    0.930E-01
DAV:  12    -0.608611361572E+03    0.13012E-02   -0.91272E-04 13456   0.180E-01    0.667E-01
DAV:  13    -0.608610806349E+03    0.55522E-03   -0.42150E-04 14432   0.115E-01    0.523E-01
DAV:  14    -0.608610159171E+03    0.64718E-03   -0.98507E-04 13724   0.186E-01    0.251E-01
DAV:  15    -0.608610033358E+03    0.12581E-03   -0.27600E-04 14368   0.941E-02    0.142E-01
DAV:  16    -0.608609989118E+03    0.44239E-04   -0.61564E-05  7052   0.572E-02    0.667E-02
DAV:  17    -0.608609985449E+03    0.36689E-05   -0.22066E-05  5256   0.382E-02
   1 F= -.60860999E+03 E0= -.60860999E+03  d E =-.641586E-45  mag=     3.0000
```

This is critic2's table, with the atoms in order of atomic number. Volumes are in bohr³, each of 0.14818 Å³. The last column has the valence electrons in each basin, and the columns cp, ncp and mult, which label the sites, aren't used. Nor are Pop and Lap, the sums of the whole density and its Laplacian, which the cusps spoil.

```
* Integrated atomic properties
# Integrable properties 1 to 4
# Id   cp   ncp   Name  Z   mult     Volume            Pop             Lap          electrons
  1    1    1      C    6   --   1.13149907E+01  3.35360945E+00 -4.63104446E-01  1.34910894E+00
  2    2    2      F    9   --   9.78809539E+01  9.63051685E+00 -1.43111021E-01  7.63194415E+00
  3    3    3      F    9   --   8.43636175E+01  9.85130495E+00 -2.59188224E+00  7.85202958E+00
  4    4    4      F    9   --   9.83351079E+01  9.63098084E+00  6.63875986E-01  7.64414898E+00
  5    5    5      F    9   --   1.00444621E+02  9.65462637E+00 -5.15153049E+00  7.66264269E+00
  6    6    6      F    9   --   9.32121684E+01  9.79592206E+00  1.26363045E+00  7.77121308E+00
  7    7    7      F    9   --   8.70880039E+01  9.68265641E+00 -1.32842493E+00  7.69630967E+00
  8    8    8      F    9   --   9.35166393E+01  9.66283540E+00 -1.04910407E+01  7.66353481E+00
  9    9    9      F    9   --   8.65110540E+01  9.65531218E+00 -4.20489392E-01  7.66848336E+00
  10   10   10     F    9   --   1.08842175E+02  9.61916089E+00  4.96223716E+00  7.63662001E+00
  11   11   11     F    9   --   1.03342696E+02  9.84119538E+00  3.58882259E-01  7.84838425E+00
  12   12   12     F    9   --   9.66709368E+01  9.65208519E+00 -6.77221121E-02  7.66516722E+00
  13   13   13     F    9   --   9.16084492E+01  9.60914801E+00  6.91553194E+00  7.63296003E+00
  14   14   14     F    9   --   1.04733207E+02  9.84417804E+00 -1.94801292E+00  7.85651852E+00
  15   15   15     F    9   --   1.00954007E+02  9.65610431E+00 -3.67302738E-01  7.66878239E+00
  16   16   16     F    9   --   9.60718988E+01  9.65561840E+00  2.26127516E+00  7.67449396E+00
  17   17   17     F    9   --   1.00315440E+02  9.61979007E+00  5.07795297E-02  7.63359827E+00
  18   18   18     F    9   --   9.59217173E+01  9.76677407E+00  3.34230116E+00  7.76882352E+00
  19   19   19     F    9   --   8.24987896E+01  9.66313840E+00 -2.20621428E+01  7.63816639E+00
  20   20   20     F    9   --   8.97810765E+01  9.70611418E+00 -9.11119230E-02  7.69321356E+00
  21   21   21     F    9   --   8.78603860E+01  9.57849421E+00  7.04470129E+00  7.58907859E+00
  22   22   22     F    9   --   8.69611965E+01  9.82586458E+00  3.94156866E+00  7.76645575E+00
  23   23   23     F    9   --   9.18785055E+01  9.85053361E+00  2.29901902E+00  7.85753129E+00
  24   24   24     F    9   --   8.65464673E+01  9.61905065E+00 -3.55002560E+01  7.62599065E+00
  25   25   25     F    9   --   9.24262237E+01  9.69107716E+00 -1.31537045E+00  7.63518291E+00
  26   26   26     F    9   --   9.97864552E+01  9.60677084E+00  5.43531862E-01  7.62585640E+00
  27   27   27     F    9   --   9.31046976E+01  9.62132219E+00 -2.10377177E+00  7.61345657E+00
  28   28   28     F    9   --   9.32839110E+01  9.65152099E+00  2.04538884E-01  7.66599578E+00
  29   29   29     F    9   --   9.43875702E+01  9.65697591E+00 -1.91028244E+01  7.67393618E+00
  30   30   30     F    9   --   8.79651924E+01  9.84521773E+00  9.54493986E-02  7.85694131E+00
  31   31   31     F    9   --   9.90920535E+01  9.68322075E+00 -3.04208628E+00  7.67354237E+00
  32   32   32     F    9   --   9.03380330E+01  9.67740102E+00 -8.91406477E+00  7.69839707E+00
  33   33   33     F    9   --   9.47740365E+01  9.62448904E+00 -7.13997932E-01  7.61934317E+00
  34   34   34     F    9   --   9.36893134E+01  9.65823058E+00 -5.22885930E+00  7.59547521E+00
  35   35   35     F    9   --   1.03803565E+02  9.62782845E+00 -1.96771108E+00  7.62822834E+00
  36   36   36     F    9   --   9.31196398E+01  9.84779737E+00 -8.80344076E+00  7.84279791E+00
  37   37   37     F    9   --   9.23590958E+01  9.67351716E+00  1.56210256E+00  7.66761933E+00
  38   38   38     Na   11  --   5.62040725E+01  1.00933489E+01  4.13210378E+00  6.08937020E+00
  39   39   39     Na   11  --   6.01743822E+01  1.01103662E+01  2.06598466E+00  6.08786299E+00
  40   40   40     Na   11  --   5.74498618E+01  1.00739065E+01 -8.31426934E-02  6.09104511E+00
  41   41   41     Na   11  --   6.00016718E+01  1.00363017E+01  9.59147734E-02  6.08130372E+00
  42   42   42     Si   14  --   1.59169603E+01  1.08394961E+01  8.21324052E+00  6.53011224E-01
  43   43   43     Mn   25  --   4.15972398E+01  2.30983601E+01  3.85413540E-01  1.27230043E+01
  44   44   44     Se   34  --   7.08080850E+01  4.06727486E+01  3.82461778E+01  3.59235824E+00
  45   45   45     Pt   78  --   8.33489431E+01  1.05477503E+02  2.99172631E+01  1.60024507E+01
  46   46   46     Pt   78  --   8.29973048E+01  7.31660236E+01 -5.37765533E-01  1.60005762E+01
  47   47   47     Pb   82  --   1.45015228E+02  8.25657864E+01 -2.37671400E+00  1.43301014E+01
  48   48   48     Pb   82  --   1.44096210E+02  7.79227225E+01  1.61241051E+01  1.43227439E+01
  49   49   49     Pb   82  --   1.36954745E+02  7.83395558E+01  1.19555322E+00  1.43605458E+01
  50   50   50     Pb   82  --   1.46243763E+02  7.84546884E+01 -1.06930112E+00  1.43736547E+01
------------------------------------------------------------------------------------------------
  Sum                            4.50559236E+03  9.63141192E+02  7.45703499E-11  4.09000001E+02
```

critic2 took 18.9 s, reading the grids included, with 16 threads (AMD EPYC).

The basins hold 409.000 of the cell's 409 valence electrons, and fill 667.66 of its 667.66 Å³. An atom's charge is the valence count that the calculation gives it, less the electrons N in its basin. Its radius is that of a sphere of the basin's volume.

The moments are sums of VASP's spin density in soft-edged spheres round the atoms, as large as can be without overlapping (radii Mn 0.80 Å). They miss the spin between the spheres, and can lie below or above VASP's projected moments.

| Site | Atoms | Fractional position | Valence | N | Charge (e) | Volume (Å³) | Radius (Å) | Moment in a sphere (μB) |
| --- | --- | --- | --- | --- | --- | --- | --- | --- |
| Na1 | 1 | 0.025 0.934 0.816 | 7 | 6.089 | +0.911 | 8.33 | 1.26 | 0.00 |
| Na2 | 1 | 0.731 0.855 0.118 | 7 | 6.088 | +0.912 | 8.92 | 1.29 | 0.00 |
| Na3 | 1 | 0.560 0.737 0.362 | 7 | 6.091 | +0.909 | 8.51 | 1.27 | 0.00 |
| Na4 | 1 | 0.483 0.152 0.549 | 7 | 6.081 | +0.919 | 8.89 | 1.29 | 0.00 |
| Mn | 1 | 0.880 0.084 0.528 | 15 | 12.723 | +2.277 | 6.16 | 1.14 | +2.48 |
| Si | 1 | 0.665 0.533 0.605 | 4 | 0.653 | +3.347 | 2.36 | 0.83 | 0.00 |
| Pt1 | 1 | 0.402 0.405 0.999 | 18 | 16.003 | +1.997 | 12.35 | 1.43 | 0.00 |
| Pt2 | 1 | 0.247 0.880 0.113 | 18 | 16.001 | +1.999 | 12.30 | 1.43 | 0.00 |
| Pb1 | 1 | 0.866 0.427 0.939 | 16 | 14.330 | +1.670 | 21.49 | 1.72 | 0.00 |
| Pb2 | 1 | 0.191 0.486 0.685 | 16 | 14.323 | +1.677 | 21.35 | 1.72 | 0.00 |
| Pb3 | 1 | 0.744 0.313 0.288 | 16 | 14.361 | +1.639 | 20.29 | 1.69 | 0.00 |
| Pb4 | 1 | 0.159 0.252 0.227 | 16 | 14.374 | +1.626 | 21.67 | 1.73 | 0.00 |
| C | 1 | 0.127 0.735 0.433 | 4 | 1.349 | +2.651 | 1.68 | 0.74 | 0.00 |
| Se | 1 | 0.570 0.005 0.861 | 6 | 3.592 | +2.408 | 10.49 | 1.36 | 0.00 |
| F1 | 1 | 0.300 0.032 0.311 | 7 | 7.632 | -0.632 | 14.50 | 1.51 | 0.00 |
| F2 | 1 | 0.863 0.497 0.583 | 7 | 7.852 | -0.852 | 12.50 | 1.44 | 0.00 |
| F3 | 1 | 0.450 0.480 0.207 | 7 | 7.644 | -0.644 | 14.57 | 1.52 | 0.00 |
| F4 | 1 | 0.544 0.834 0.902 | 7 | 7.663 | -0.663 | 14.88 | 1.53 | 0.00 |
| F5 | 1 | 0.840 0.113 0.179 | 7 | 7.771 | -0.771 | 13.81 | 1.49 | 0.00 |
| F6 | 1 | 0.749 0.167 0.425 | 7 | 7.696 | -0.696 | 12.91 | 1.46 | +0.01 |
| F7 | 1 | 0.650 0.984 0.528 | 7 | 7.663 | -0.663 | 13.86 | 1.49 | +0.01 |
| F8 | 1 | 0.120 0.715 0.549 | 7 | 7.668 | -0.668 | 12.82 | 1.45 | 0.00 |
| F9 | 1 | 0.619 0.588 0.030 | 7 | 7.637 | -0.637 | 16.13 | 1.57 | 0.00 |
| F10 | 1 | 0.802 0.697 0.758 | 7 | 7.848 | -0.848 | 15.31 | 1.54 | 0.00 |
| F11 | 1 | 0.310 0.959 0.803 | 7 | 7.665 | -0.665 | 14.33 | 1.51 | 0.00 |
| F12 | 1 | 0.434 0.056 0.109 | 7 | 7.633 | -0.633 | 13.57 | 1.48 | 0.00 |
| F13 | 1 | 0.677 0.631 0.502 | 7 | 7.856 | -0.856 | 15.52 | 1.55 | 0.00 |
| F14 | 1 | 0.829 0.914 0.361 | 7 | 7.669 | -0.669 | 14.96 | 1.53 | +0.01 |
| F15 | 1 | 0.246 0.675 0.384 | 7 | 7.675 | -0.675 | 14.24 | 1.50 | 0.00 |
| F16 | 1 | 0.451 0.813 0.180 | 7 | 7.634 | -0.634 | 14.87 | 1.53 | 0.00 |
| F17 | 1 | 0.975 0.374 0.135 | 7 | 7.769 | -0.769 | 14.21 | 1.50 | 0.00 |
| F18 | 1 | 0.598 0.319 0.033 | 7 | 7.638 | -0.638 | 12.23 | 1.43 | 0.00 |
| F19 | 1 | 0.932 0.263 0.694 | 7 | 7.693 | -0.693 | 13.30 | 1.47 | +0.01 |
| F20 | 1 | 0.512 0.869 0.686 | 7 | 7.589 | -0.589 | 13.02 | 1.46 | 0.00 |
| F21 | 1 | 0.078 0.406 0.423 | 7 | 7.766 | -0.766 | 12.89 | 1.45 | 0.00 |
| F22 | 1 | 0.649 0.421 0.698 | 7 | 7.857 | -0.857 | 13.62 | 1.48 | 0.00 |
| F23 | 1 | 0.212 0.496 0.967 | 7 | 7.626 | -0.626 | 12.82 | 1.45 | 0.00 |
| F24 | 1 | 0.043 0.950 0.050 | 7 | 7.635 | -0.635 | 13.70 | 1.48 | 0.00 |
| F25 | 1 | 0.054 0.714 0.124 | 7 | 7.626 | -0.626 | 14.79 | 1.52 | 0.00 |
| F26 | 1 | 0.195 0.220 0.972 | 7 | 7.614 | -0.614 | 13.80 | 1.49 | 0.00 |
| F27 | 1 | 0.951 0.658 0.330 | 7 | 7.666 | -0.666 | 13.82 | 1.49 | 0.00 |
| F28 | 1 | 0.824 0.041 0.881 | 7 | 7.674 | -0.674 | 13.99 | 1.49 | 0.00 |
| F29 | 1 | 0.523 0.356 0.448 | 7 | 7.857 | -0.857 | 13.04 | 1.46 | 0.00 |
| F30 | 1 | 0.106 0.194 0.521 | 7 | 7.673 | -0.673 | 14.68 | 1.52 | +0.01 |
| F31 | 1 | 0.594 0.156 0.775 | 7 | 7.698 | -0.698 | 13.39 | 1.47 | 0.00 |
| F32 | 1 | 0.176 0.733 0.910 | 7 | 7.619 | -0.619 | 14.04 | 1.50 | 0.00 |
| F33 | 1 | 0.353 0.333 0.794 | 7 | 7.596 | -0.596 | 13.88 | 1.49 | 0.00 |
| F34 | 1 | 0.992 0.003 0.632 | 7 | 7.628 | -0.628 | 15.38 | 1.54 | +0.03 |
| F35 | 1 | 0.460 0.555 0.615 | 7 | 7.843 | -0.843 | 13.80 | 1.49 | 0.00 |
| F36 | 1 | 0.189 0.888 0.466 | 7 | 7.668 | -0.668 | 13.69 | 1.48 | 0.00 |

For an error bar the charges were found again in r²SCAN+U with lighter settings: 500 eV, a 1×1×1 mesh, a grid of 108×144×150 points and no rVV10.

```
* Integrated atomic properties
# Integrable properties 1 to 4
# Id   cp   ncp   Name  Z   mult     Volume            Pop             Lap          electrons
  1    1    1      C    6   --   1.14115111E+01  3.37410465E+00  3.02894215E-02  1.36028948E+00
  2    2    2      F    9   --   9.80704760E+01  9.58849193E+00  8.98580864E+00  7.63296116E+00
  3    3    3      F    9   --   8.40267428E+01  9.81877516E+00  5.49385277E+00  7.84913134E+00
  4    4    4      F    9   --   9.84512968E+01  9.63220260E+00 -3.07984025E+00  7.64476545E+00
  5    5    5      F    9   --   1.00683198E+02  9.65755007E+00 -2.67685961E-01  7.66461756E+00
  6    6    6      F    9   --   9.31971008E+01  9.76063265E+00  7.33404172E+00  7.77199403E+00
  7    7    7      F    9   --   8.70900818E+01  9.79595020E+00  1.94439873E+01  7.69557862E+00
  8    8    8      F    9   --   9.32586856E+01  9.64711954E+00 -3.50089639E-01  7.66038017E+00
  9    9    9      F    9   --   8.68427830E+01  9.67914445E+00 -1.76012471E+00  7.66869265E+00
  10   10   10     F    9   --   1.08670092E+02  9.62157125E+00  2.48676048E-01  7.63622505E+00
  11   11   11     F    9   --   1.03161111E+02  9.80920872E+00  4.65969530E-02  7.84739035E+00
  12   12   12     F    9   --   9.63690090E+01  9.61601857E+00 -3.36881871E-01  7.66274945E+00
  13   13   13     F    9   --   9.14380197E+01  9.65000130E+00  6.33957769E+00  7.63187448E+00
  14   14   14     F    9   --   1.04868572E+02  9.86938235E+00 -6.95712025E-02  7.85759125E+00
  15   15   15     F    9   --   1.00841106E+02  9.61441589E+00 -1.37459017E+00  7.66703170E+00
  16   16   16     F    9   --   9.59926342E+01  9.61531788E+00 -4.17199310E-01  7.66973792E+00
  17   17   17     F    9   --   9.99399406E+01  9.66900630E+00  9.91454148E-03  7.63189961E+00
  18   18   18     F    9   --   9.60927321E+01  9.76688444E+00 -2.06955482E+00  7.77346070E+00
  19   19   19     F    9   --   8.23337414E+01  9.61674192E+00 -3.47709469E+00  7.63546057E+00
  20   20   20     F    9   --   8.97775605E+01  9.67135446E+00  6.80186206E-01  7.69234152E+00
  21   21   21     F    9   --   8.79741878E+01  9.61158740E+00 -1.13117589E-01  7.59032398E+00
  22   22   22     F    9   --   8.71254804E+01  9.73371162E+00 -1.10788541E+00  7.76934838E+00
  23   23   23     F    9   --   9.20911749E+01  9.87961628E+00  3.18250049E-01  7.85916289E+00
  24   24   24     F    9   --   8.61444789E+01  9.63972557E+00  1.86382355E+00  7.62129232E+00
  25   25   25     F    9   --   9.21806317E+01  9.60009245E+00 -1.28555571E+00  7.63435358E+00
  26   26   26     F    9   --   9.99823971E+01  9.62101256E+00 -6.00930852E-01  7.62643310E+00
  27   27   27     F    9   --   9.29495733E+01  9.64988923E+00 -2.13954945E+01  7.61215256E+00
  28   28   28     F    9   --   9.34103493E+01  9.62098754E+00  8.93869866E-01  7.66178080E+00
  29   29   29     F    9   --   9.40046363E+01  9.79804212E+00 -3.30605852E+00  7.67118301E+00
  30   30   30     F    9   --   8.78887902E+01  9.83902879E+00 -2.70617781E-01  7.85663775E+00
  31   31   31     F    9   --   9.90568920E+01  9.63531206E+00 -1.04381675E+01  7.67122531E+00
  32   32   32     F    9   --   9.07717209E+01  9.74274113E+00 -1.08607661E+00  7.70250462E+00
  33   33   33     F    9   --   9.48966812E+01  9.59242911E+00  1.48493161E+00  7.62108767E+00
  34   34   34     F    9   --   9.34280775E+01  9.80272731E+00  1.10535354E+00  7.59612931E+00
  35   35   35     F    9   --   1.03945711E+02  9.61352101E+00  3.32741427E+00  7.62674819E+00
  36   36   36     F    9   --   9.25878847E+01  9.81608246E+00  5.45829857E+00  7.83987053E+00
  37   37   37     F    9   --   9.23198233E+01  9.63769242E+00  1.84186868E+00  7.66500334E+00
  38   38   38     Na   11  --   5.64797883E+01  9.99071967E+00 -1.80051526E-01  6.09126065E+00
  39   39   39     Na   11  --   6.04255516E+01  1.00754141E+01  1.27336866E+00  6.08876723E+00
  40   40   40     Na   11  --   5.77897689E+01  1.00166389E+01 -4.66065641E-01  6.09216825E+00
  41   41   41     Na   11  --   6.01488699E+01  1.00549995E+01  1.88529605E+00  6.08164394E+00
  42   42   42     Si   14  --   1.59549738E+01  1.09220997E+01 -1.13773199E+01  6.55520878E-01
  43   43   43     Mn   25  --   4.16792182E+01  2.72442223E+01 -1.34361113E+00  1.27338350E+01
  44   44   44     Se   34  --   7.08051805E+01  3.01711098E+01 -1.55205695E+00  3.59200003E+00
  45   45   45     Pt   78  --   8.33910885E+01  7.14795031E+01 -3.50378312E-01  1.60033191E+01
  46   46   46     Pt   78  --   8.31080153E+01  7.53070604E+01 -2.22891473E+00  1.60006336E+01
  47   47   47     Pb   82  --   1.44917862E+02  7.50383000E+01  3.88246238E+00  1.43243199E+01
  48   48   48     Pb   82  --   1.44410232E+02  7.81207965E+01 -6.77616673E+00  1.43226131E+01
  49   49   49     Pb   82  --   1.37114047E+02  8.46331741E+01 -1.37880140E+01  1.43613403E+01
  50   50   50     Pb   82  --   1.46092880E+02  8.47444099E+01  1.89212475E+01  1.43731651E+01
------------------------------------------------------------------------------------------------
  Sum                            4.50559236E+03  9.30106521E+02 -1.17914567E-11  4.08999997E+02
```

critic2 took 7.4 s, reading the grids included, with 16 threads (Intel(R) Xeon(R) Processor @ 2.80GHz).

Then they were found with those settings in the hybrid HSE06, with no U.

```
       N       E                     dE             d eps       ncg     rms          rms(c)
DAV:   1    -0.303233176284E+03   -0.30323E+03   -0.13093E+01  1520   0.268E+01    0.528E+00
DAV:   2    -0.303171267849E+03    0.61908E-01   -0.71473E-01  1680   0.625E+00    0.312E+00
DAV:   3    -0.303075017811E+03    0.96250E-01   -0.14925E-01  1584   0.312E+00    0.222E+00
DAV:   4    -0.303041320162E+03    0.33698E-01   -0.52073E-02  1200   0.156E+00    0.169E+00
DAV:   5    -0.303028780238E+03    0.12540E-01   -0.19705E-02   960   0.102E+00    0.125E+00
DAV:   6    -0.303024214048E+03    0.45662E-02   -0.96508E-03  1024   0.601E-01    0.973E-01
DAV:   7    -0.303022398227E+03    0.18158E-02   -0.31354E-03   736   0.403E-01    0.729E-01
DAV:   8    -0.303021609357E+03    0.78887E-03   -0.11302E-03   608   0.261E-01    0.546E-01
DAV:   9    -0.303021260263E+03    0.34909E-03   -0.64092E-04   544   0.215E-01    0.410E-01
DAV:  10    -0.303021103181E+03    0.15708E-03   -0.49474E-04   544   0.180E-01    0.309E-01
DAV:  11    -0.303021043768E+03    0.59413E-04   -0.41318E-04   544   0.170E-01    0.234E-01
DAV:  12    -0.303021029233E+03    0.14535E-04   -0.33134E-04   544   0.152E-01    0.179E-01
DAV:  13    -0.303021030117E+03   -0.88378E-06   -0.25731E-04   544   0.150E-01    0.137E-01
DAV:  14    -0.303021038270E+03   -0.81535E-05   -0.19407E-04   544   0.124E-01
   1 F= -.30302104E+03 E0= -.30302104E+03  d E =-.166337E-43  mag=     3.0000
```

```
* Integrated atomic properties
# Integrable properties 1 to 4
# Id   cp   ncp   Name  Z   mult     Volume            Pop             Lap          electrons
  1    1    1      C    6   --   1.12540394E+01  3.36402493E+00 -2.31156883E-03  1.35025812E+00
  2    2    2      F    9   --   9.83043268E+01  9.59934881E+00  8.00449670E+00  7.64375511E+00
  3    3    3      F    9   --   8.42745176E+01  9.82289135E+00  5.30460488E+00  7.85303582E+00
  4    4    4      F    9   --   9.88291883E+01  9.64494875E+00 -2.40481313E+00  7.65742765E+00
  5    5    5      F    9   --   1.01079650E+02  9.67063145E+00 -2.38491734E-01  7.67773633E+00
  6    6    6      F    9   --   9.37521785E+01  9.77488088E+00  6.22480729E+00  7.78584365E+00
  7    7    7      F    9   --   8.73341319E+01  9.80361283E+00  2.00063171E+01  7.70307659E+00
  8    8    8      F    9   --   9.31530575E+01  9.64964250E+00 -2.79057732E-01  7.66290207E+00
  9    9    9      F    9   --   8.70856102E+01  9.68220191E+00 -1.95141467E+00  7.67188749E+00
  10   10   10     F    9   --   1.08996325E+02  9.63299465E+00 -5.30396832E-02  7.64765200E+00
  11   11   11     F    9   --   1.03123982E+02  9.80734208E+00  1.72203237E-03  7.84555874E+00
  12   12   12     F    9   --   9.65288730E+01  9.62872948E+00 -2.70187392E-01  7.67544883E+00
  13   13   13     F    9   --   9.19080135E+01  9.66392405E+00  6.55766194E+00  7.64575641E+00
  14   14   14     F    9   --   1.04848993E+02  9.86876766E+00 -1.90120189E-03  7.85696436E+00
  15   15   15     F    9   --   1.00765657E+02  9.61740267E+00 -1.22885255E+00  7.66995895E+00
  16   16   16     F    9   --   9.61988820E+01  9.61760670E+00 -5.01896318E-01  7.67219833E+00
  17   17   17     F    9   --   1.00029845E+02  9.67723926E+00  2.38646776E-01  7.64023878E+00
  18   18   18     F    9   --   9.68520274E+01  9.78424146E+00  1.57450080E-01  7.79038493E+00
  19   19   19     F    9   --   8.27673582E+01  9.63157569E+00 -2.88659255E+00  7.65013582E+00
  20   20   20     F    9   --   9.02145767E+01  9.68198042E+00  6.15123940E-01  7.70276758E+00
  21   21   21     F    9   --   8.80675655E+01  9.61737306E+00 -1.08590801E-01  7.59615614E+00
  22   22   22     F    9   --   8.78304557E+01  9.75127669E+00  2.99928924E+00  7.78639047E+00
  23   23   23     F    9   --   9.22210221E+01  9.88122227E+00  5.25408829E-01  7.86067283E+00
  24   24   24     F    9   --   8.65870725E+01  9.65319982E+00  5.46447912E+00  7.63465913E+00
  25   25   25     F    9   --   9.23393844E+01  9.61148909E+00 -1.29246548E+00  7.64564207E+00
  26   26   26     F    9   --   1.00319432E+02  9.63386679E+00 -9.14784257E-01  7.63921968E+00
  27   27   27     F    9   --   9.32742593E+01  9.66225321E+00 -2.09920600E+01  7.62445953E+00
  28   28   28     F    9   --   9.37459785E+01  9.62472901E+00  9.40705742E-01  7.66561267E+00
  29   29   29     F    9   --   9.42831300E+01  9.81135298E+00 -3.26641634E+00  7.68449979E+00
  30   30   30     F    9   --   8.81682605E+01  9.84313542E+00 -1.19396003E+00  7.86050698E+00
  31   31   31     F    9   --   9.93304343E+01  9.64383180E+00 -1.35601641E+01  7.67953734E+00
  32   32   32     F    9   --   9.11117202E+01  9.75949098E+00 -8.00959448E-01  7.71914723E+00
  33   33   33     F    9   --   9.52627583E+01  9.60528770E+00  1.24307357E+00  7.63389989E+00
  34   34   34     F    9   --   9.38035415E+01  9.81588921E+00  5.32988624E-01  7.60923750E+00
  35   35   35     F    9   --   1.03863046E+02  9.61557687E+00  3.50611902E+00  7.62883620E+00
  36   36   36     F    9   --   9.27874089E+01  9.81886872E+00  5.60307670E+00  7.84252961E+00
  37   37   37     F    9   --   9.24339439E+01  9.63967092E+00  1.65567731E+00  7.66713767E+00
  38   38   38     Na   11  --   5.66393220E+01  9.99024710E+00 -2.44347306E-01  6.09092507E+00
  39   39   39     Na   11  --   6.06091417E+01  1.00749452E+01  1.01958169E+00  6.08838467E+00
  40   40   40     Na   11  --   5.79262067E+01  1.00159386E+01 -4.51049576E-01  6.09159396E+00
  41   41   41     Na   11  --   6.03749586E+01  1.00544487E+01  1.88163888E+00  6.08119348E+00
  42   42   42     Si   14  --   1.60858106E+01  1.09378142E+01 -1.16854415E+01  6.70618117E-01
  43   43   43     Mn   25  --   4.17326482E+01  2.72278610E+01 -1.26346144E+00  1.27171401E+01
  44   44   44     Se   34  --   7.00207156E+01  3.01151522E+01 -2.09338768E+00  3.53715472E+00
  45   45   45     Pt   78  --   8.26733741E+01  7.14328899E+01  2.43623325E-01  1.59574163E+01
  46   46   46     Pt   78  --   8.24189380E+01  7.52604797E+01 -2.25945850E+00  1.59545119E+01
  47   47   47     Pb   82  --   1.42797038E+02  7.50001204E+01  3.23963389E+00  1.42864092E+01
  48   48   48     Pb   82  --   1.42339575E+02  7.80825061E+01 -9.17314006E+00  1.42846935E+01
  49   49   49     Pb   82  --   1.35244513E+02  8.45960238E+01 -1.56048118E+01  1.43248262E+01
  50   50   50     Pb   82  --   1.43999469E+02  8.47045095E+01  1.87569302E+01  1.43339980E+01
------------------------------------------------------------------------------------------------
  Sum                            4.50559236E+03  9.30105439E+02 -4.51194637E-12  4.08999997E+02
```

The error bar is the root of the sum of the squares of the two changes in each element's mean. It covers the settings and the choice between these two functionals, and not the choice of how to divide space.

| Element | First run (e) | Lighter settings (e) | HSE06 (e) | ± |
| --- | --- | --- | --- | --- |
| Na | +0.913 | +0.912 | +0.912 | 0.001 |
| Mn | +2.277 | +2.266 | +2.283 | 0.020 |
| Si | +3.347 | +3.345 | +3.329 | 0.015 |
| Pt | +1.998 | +1.998 | +2.044 | 0.046 |
| Pb | +1.653 | +1.655 | +1.693 | 0.038 |
| Se | +2.408 | +2.408 | +2.463 | 0.055 |
| C | +2.651 | +2.640 | +2.650 | 0.015 |
| F | -0.693 | -0.692 | -0.701 | 0.009 |

Hirshfeld's rule divides space otherwise. It shares the density at each point among the atoms in proportion to their free, neutral densities, and usually gives smaller charges. Here it was applied to the smooth valence density of the first run.

```
* Integrated atomic properties
# Integrable properties 1 to 4
# Id   cp   ncp   Name  Z   mult     Volume            Pop             Lap          electrons
  1    1    1      C    6   --   6.37408044E+01  5.62201993E+00  6.70028679E+00  3.63459778E+00
  2    2    2      F    9   --   6.91437476E+01  9.23011042E+00 -1.64905484E+00  7.22864984E+00
  3    3    3      F    9   --   5.76266127E+01  9.18596078E+00 -2.50996192E+00  7.18100078E+00
  4    4    4      F    9   --   6.74174934E+01  9.20673189E+00 -1.73261160E+00  7.21705428E+00
  5    5    5      F    9   --   7.10630416E+01  9.17532282E+00 -1.87891527E+00  7.17519134E+00
  6    6    6      F    9   --   6.33702808E+01  9.30441421E+00 -2.01171926E+00  7.27678086E+00
  7    7    7      F    9   --   6.02067113E+01  9.17667761E+00 -2.09712168E+00  7.19106266E+00
  8    8    8      F    9   --   6.57437435E+01  9.21001351E+00 -1.77973567E+00  7.21253756E+00
  9    9    9      F    9   --   6.63977153E+01  9.02268867E+00 -2.02890237E+00  7.03143814E+00
  10   10   10     F    9   --   7.25930883E+01  9.20653791E+00 -1.66154168E+00  7.22121283E+00
  11   11   11     F    9   --   6.90699983E+01  9.19739570E+00 -2.25244559E+00  7.19745222E+00
  12   12   12     F    9   --   7.07174121E+01  9.19345694E+00 -1.78026548E+00  7.19798212E+00
  13   13   13     F    9   --   6.54873316E+01  9.18927929E+00 -1.77743887E+00  7.21021369E+00
  14   14   14     F    9   --   6.83416172E+01  9.19739114E+00 -2.28987936E+00  7.20340663E+00
  15   15   15     F    9   --   6.85389232E+01  9.19901613E+00 -1.80977068E+00  7.21345368E+00
  16   16   16     F    9   --   7.07757083E+01  9.02250314E+00 -2.06553714E+00  7.03714209E+00
  17   17   17     F    9   --   6.98256144E+01  9.20918470E+00 -1.67300722E+00  7.22016592E+00
  18   18   18     F    9   --   6.53767072E+01  9.28909158E+00 -1.98556559E+00  7.28843935E+00
  19   19   19     F    9   --   5.99937525E+01  9.22538836E+00 -1.85832648E+00  7.19715384E+00
  20   20   20     F    9   --   6.21070655E+01  9.21285926E+00 -2.04076432E+00  7.20112820E+00
  21   21   21     F    9   --   6.82631460E+01  9.09105479E+00 -1.77153815E+00  7.09077479E+00
  22   22   22     F    9   --   6.11350821E+01  9.33947651E+00 -2.04940675E+00  7.27745131E+00
  23   23   23     F    9   --   6.16844819E+01  9.19448682E+00 -2.41127525E+00  7.19582337E+00
  24   24   24     F    9   --   6.27956939E+01  9.19190785E+00 -1.78622685E+00  7.19558650E+00
  25   25   25     F    9   --   6.46583468E+01  9.24815393E+00 -1.84106168E+00  7.18928512E+00
  26   26   26     F    9   --   6.94200161E+01  9.19595124E+00 -1.72383726E+00  7.21199012E+00
  27   27   27     F    9   --   6.75349614E+01  9.21340819E+00 -1.68203215E+00  7.20253573E+00
  28   28   28     F    9   --   7.03400793E+01  9.02326089E+00 -2.05018691E+00  7.03356454E+00
  29   29   29     F    9   --   6.75168567E+01  9.18105518E+00 -1.88655254E+00  7.19001923E+00
  30   30   30     F    9   --   5.93848007E+01  9.18329971E+00 -2.48553675E+00  7.18994257E+00
  31   31   31     F    9   --   6.68316905E+01  9.20944532E+00 -1.92296357E+00  7.20121495E+00
  32   32   32     F    9   --   6.45581920E+01  9.20394134E+00 -1.96188642E+00  7.21915855E+00
  33   33   33     F    9   --   6.85166072E+01  9.23564496E+00 -1.63676080E+00  7.22782834E+00
  34   34   34     F    9   --   6.80912785E+01  9.25947405E+00 -1.66055704E+00  7.19363923E+00
  35   35   35     F    9   --   7.19922938E+01  9.20274114E+00 -1.67165382E+00  7.20527257E+00
  36   36   36     F    9   --   6.26565190E+01  9.18863866E+00 -2.44313659E+00  7.17685864E+00
  37   37   37     F    9   --   6.96644252E+01  9.03001798E+00 -2.05508853E+00  7.01961154E+00
  38   38   38     Na   11  --   1.32166094E+02  1.08069388E+01  3.14138263E+00  6.80175264E+00
  39   39   39     Na   11  --   1.42936526E+02  1.08010071E+01  2.97681848E+00  6.77712809E+00
  40   40   40     Na   11  --   1.37064379E+02  1.07532443E+01  2.97023432E+00  6.77092861E+00
  41   41   41     Na   11  --   1.31608037E+02  1.07252557E+01  3.01662323E+00  6.76916564E+00
  42   42   42     Si   14  --   1.13093936E+02  1.37633989E+01  9.86317647E+00  3.61288015E+00
  43   43   43     Mn   25  --   1.25375823E+02  2.48412317E+01  6.67914460E+00  1.44503161E+01
  44   44   44     Se   34  --   1.30614306E+02  4.24022113E+01  6.43761724E+00  5.36592626E+00
  45   45   45     Pt   78  --   1.38007543E+02  1.06781571E+02  4.82541454E+00  1.73227811E+01
  46   46   46     Pt   78  --   1.38759710E+02  7.44676537E+01  5.03568285E+00  1.73184944E+01
  47   47   47     Pb   82  --   2.23409092E+02  8.35697401E+01  4.55004391E+00  1.53379646E+01
  48   48   48     Pb   82  --   2.18442154E+02  7.89206022E+01  4.58027100E+00  1.53255038E+01
  49   49   49     Pb   82  --   2.03963749E+02  7.93858275E+01  4.69275593E+00  1.54118988E+01
  50   50   50     Pb   82  --   2.17569172E+02  7.94545066E+01  4.45281411E+00  1.53786396E+01
------------------------------------------------------------------------------------------------
  Sum                            4.50559236E+03  9.63141192E+02 -9.22219634E-10  4.09000001E+02
```

critic2 took 33.0 s, reading the grids included, with 16 threads (AMD EPYC).

| Element | Valence | Mean N | Hirshfeld charge (e) | Bader charge (e) |
| --- | --- | --- | --- | --- |
| Na | 7 | 6.780 | +0.220 | +0.913 |
| Mn | 15 | 14.450 | +0.550 | +2.277 |
| Si | 4 | 3.613 | +0.387 | +3.347 |
| Pt | 18 | 17.321 | +0.679 | +1.998 |
| Pb | 16 | 15.364 | +0.637 | +1.653 |
| Se | 6 | 5.366 | +0.634 | +2.408 |
| C | 4 | 3.635 | +0.365 | +2.651 |
| F | 7 | 7.187 | -0.187 | -0.693 |

The nominal charges are oxidation states that were assumed with the composition, and not calculated, so they need not be this structure's. Against them the mean Bader charges are Na +0.91 for +1 (91%), Mn +2.28 for +4 (57%), Si +3.35 for +4 (84%), Pt +2.00 for +4 (50%), Pb +1.65 for +2 (83%), Se +2.41 for +4 (60%), C +2.65 for +4 (66%) and F -0.69 for -1 (69%).

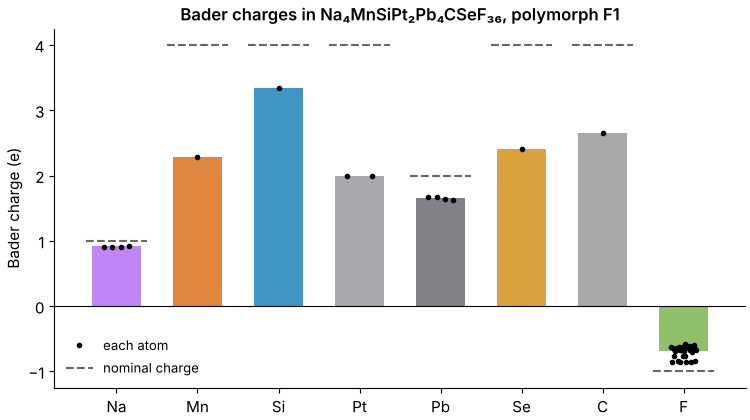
The Bader charge of each atom (dots) and each element's mean (bars), with the assumed nominal charges (dashed).

Neighbours are pairs with no third atom in the sphere that they span, and within 1.2 times either atom's nearest distance, with each distance scaled by the two covalent radii. A contact with under a fifth of the density of the densest one between the same elements is left out, as is one whose line dips twice. Along each pair's straight line the density of all electrons was interpolated, and its least value found. That lies close to the bond critical point of an unbent bond. It is low where closed shells touch, and higher where electrons are shared. Its place divides the distance into two radii.

| Pair | Distance (Å) | In the cell | Least density (e/Å³) | First radius (Å) | Second radius (Å) |
| --- | --- | --- | --- | --- | --- |
| C–F36 | 1.317 | 1 | 2.086 | 0.43 | 0.88 |
| C–F8 | 1.317 | 1 | 2.089 | 0.43 | 0.88 |
| C–F27 | 1.328 | 1 | 2.037 | 0.44 | 0.89 |
| C–F15 | 1.336 | 1 | 1.987 | 0.44 | 0.90 |
| Se–F20 | 1.711 | 1 | 1.302 | 0.82 | 0.89 |
| Se–F11 | 1.836 | 1 | 0.982 | 0.90 | 0.94 |
| Se–F4 | 1.840 | 1 | 0.975 | 0.90 | 0.94 |
| Se–F28 | 1.855 | 1 | 0.944 | 0.91 | 0.95 |
| Se–F31 | 1.971 | 1 | 0.731 | 0.99 | 0.99 |
| Pt1–F33 | 1.932 | 1 | 0.919 | 1.00 | 0.93 |
| Pt1–F23 | 1.938 | 1 | 0.887 | 1.01 | 0.93 |
| Pt1–F26 | 1.939 | 1 | 0.899 | 1.01 | 0.93 |
| Pt1–F18 | 1.943 | 1 | 0.873 | 1.01 | 0.93 |
| Pt2–F1 | 1.944 | 1 | 0.880 | 1.01 | 0.93 |
| Pt2–F16 | 1.946 | 1 | 0.877 | 1.01 | 0.93 |
| Pt2–F32 | 1.946 | 1 | 0.884 | 1.01 | 0.93 |
| Pt2–F25 | 1.947 | 1 | 0.866 | 1.01 | 0.93 |
| Pt2–F24 | 1.950 | 1 | 0.862 | 1.01 | 0.94 |
| Pt2–F12 | 1.952 | 1 | 0.860 | 1.02 | 0.94 |
| Pt1–F3 | 1.953 | 1 | 0.857 | 1.02 | 0.94 |
| Pt1–F9 | 1.954 | 1 | 0.859 | 1.02 | 0.94 |
| Mn–F34 | 1.764 | 1 | 0.990 | 0.88 | 0.88 |
| Mn–F7 | 1.797 | 1 | 0.899 | 0.90 | 0.90 |
| Mn–F14 | 1.803 | 1 | 0.878 | 0.90 | 0.90 |
| Mn–F30 | 1.825 | 1 | 0.823 | 0.89 | 0.93 |
| Mn–F6 | 1.838 | 1 | 0.780 | 0.90 | 0.94 |
| Mn–F19 | 1.844 | 1 | 0.772 | 0.90 | 0.94 |
| Si–F10 | 1.649 | 1 | 0.902 | 0.69 | 0.96 |
| Si–F13 | 1.677 | 1 | 0.829 | 0.69 | 0.99 |
| Si–F35 | 1.689 | 1 | 0.787 | 0.69 | 1.00 |
| Si–F22 | 1.709 | 1 | 0.755 | 0.70 | 1.01 |
| Si–F2 | 1.718 | 1 | 0.730 | 0.70 | 1.01 |
| Si–F29 | 1.729 | 1 | 0.718 | 0.71 | 1.02 |
| Pb3–F5 | 2.310 | 1 | 0.392 | 1.25 | 1.06 |
| Pb4–F5 | 2.312 | 1 | 0.391 | 1.25 | 1.06 |
| Pb1–F17 | 2.316 | 1 | 0.385 | 1.25 | 1.07 |
| Pb4–F17 | 2.336 | 1 | 0.364 | 1.26 | 1.07 |
| Pb3–F6 | 2.362 | 1 | 0.327 | 1.28 | 1.09 |
| Pb3–F21 | 2.369 | 1 | 0.343 | 1.28 | 1.09 |
| Pb2–F35 | 2.398 | 1 | 0.302 | 1.29 | 1.10 |
| Pb4–F21 | 2.435 | 1 | 0.293 | 1.31 | 1.12 |
| Pb2–F21 | 2.439 | 1 | 0.290 | 1.32 | 1.12 |
| Pb1–F23 | 2.507 | 1 | 0.239 | 1.35 | 1.15 |
| Pb1–F25 | 2.509 | 1 | 0.245 | 1.35 | 1.15 |
| Pb1–F31 | 2.537 | 1 | 0.235 | 1.37 | 1.17 |
| Pb2–F30 | 2.548 | 1 | 0.225 | 1.38 | 1.17 |
| Pb2–F2 | 2.562 | 1 | 0.208 | 1.38 | 1.18 |
| Pb2–F33 | 2.572 | 1 | 0.215 | 1.39 | 1.18 |
| Pb2–F19 | 2.582 | 1 | 0.212 | 1.39 | 1.19 |
| Pb3–F12 | 2.610 | 1 | 0.191 | 1.41 | 1.20 |
| Pb4–F24 | 2.610 | 1 | 0.199 | 1.41 | 1.20 |
| Pb1–F22 | 2.656 | 1 | 0.178 | 1.46 | 1.20 |
| Pb1–F18 | 2.656 | 1 | 0.175 | 1.43 | 1.22 |
| Pb3–F18 | 2.668 | 1 | 0.176 | 1.47 | 1.20 |
| Pb4–F26 | 2.689 | 1 | 0.168 | 1.45 | 1.24 |
| Pb3–F29 | 2.708 | 1 | 0.164 | 1.46 | 1.25 |
| Pb3–F2 | 2.747 | 1 | 0.145 | 1.48 | 1.26 |
| Pb1–F19 | 2.774 | 1 | 0.132 | 1.50 | 1.28 |
| Pb2–F32 | 2.784 | 1 | 0.131 | 1.53 | 1.25 |
| Na2–F5 | 2.209 | 1 | 0.159 | 1.02 | 1.19 |
| Na3–F7 | 2.212 | 1 | 0.159 | 1.02 | 1.19 |
| Na1–F11 | 2.215 | 1 | 0.144 | 1.04 | 1.17 |
| Na1–F28 | 2.217 | 1 | 0.146 | 1.02 | 1.20 |
| Na3–F3 | 2.224 | 1 | 0.150 | 1.02 | 1.20 |
| Na4–F1 | 2.234 | 1 | 0.140 | 1.03 | 1.21 |
| Na3–F13 | 2.236 | 1 | 0.139 | 1.03 | 1.21 |
| Na1–F10 | 2.241 | 1 | 0.140 | 1.03 | 1.21 |
| Na1–F34 | 2.248 | 1 | 0.133 | 1.06 | 1.19 |
| Na2–F9 | 2.256 | 1 | 0.132 | 1.04 | 1.22 |
| Na2–F4 | 2.279 | 1 | 0.127 | 1.05 | 1.23 |
| Na2–F14 | 2.299 | 1 | 0.119 | 1.06 | 1.24 |
| Na4–F22 | 2.299 | 1 | 0.124 | 1.06 | 1.24 |
| Na4–F31 | 2.305 | 1 | 0.118 | 1.06 | 1.24 |
| Na3–F14 | 2.324 | 1 | 0.118 | 1.07 | 1.25 |
| Na3–F16 | 2.335 | 1 | 0.108 | 1.07 | 1.26 |
| Na4–F7 | 2.337 | 1 | 0.111 | 1.08 | 1.26 |
| Na1–F24 | 2.379 | 1 | 0.098 | 1.09 | 1.28 |
| Na2–F16 | 2.407 | 1 | 0.090 | 1.11 | 1.30 |
| Na1–F26 | 2.439 | 1 | 0.077 | 1.12 | 1.32 |
| Na3–F15 | 2.449 | 1 | 0.067 | 1.15 | 1.30 |
| Na4–F29 | 2.553 | 1 | 0.064 | 1.15 | 1.40 |
| Na4–F36 | 2.621 | 1 | 0.041 | 1.21 | 1.42 |

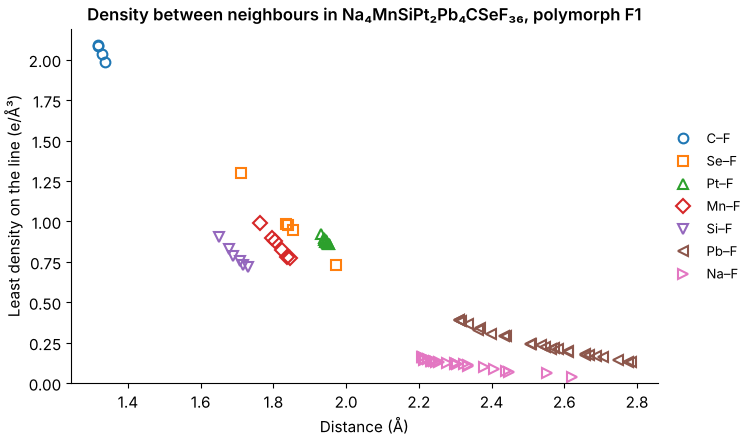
The least electron density on the straight line between each pair of neighbours, against their distance.

This is the density in e/Å³ along the densest contact of each pair of elements, against the share of the way from the first atom to the second.

| Share | C–F, 1.32 Å | Se–F, 1.71 Å | Pt–F, 1.93 Å | Mn–F, 1.76 Å | Si–F, 1.65 Å | Pb–F, 2.31 Å | Na–F, 2.21 Å |
| --- | --- | --- | --- | --- | --- | --- | --- |
| 0.15 | 12.5 | 75.2 | 98.2 | 22.3 | 33.9 | 41.4 | 12.8 |
| 0.20 | 4.41 | 32.1 | 27.4 | 15.5 | 13.7 | 17.5 | 5.53 |
| 0.25 | 2.52 | 12.1 | 12.1 | 9.62 | 5.29 | 8.61 | 2.31 |
| 0.30 | 2.13 | 4.84 | 6.29 | 5.25 | 2.2 | 4.07 | 0.978 |
| 0.35 | 2.1 | 2.37 | 3.31 | 2.8 | 1.17 | 1.97 | 0.436 |
| 0.40 | 2.18 | 1.56 | 1.84 | 1.61 | 0.912 | 1.02 | 0.225 |
| 0.45 | 2.36 | 1.32 | 1.18 | 1.11 | 0.945 | 0.596 | 0.161 |
| 0.50 | 2.64 | 1.32 | 0.941 | 0.99 | 1.13 | 0.422 | 0.179 |
| 0.55 | 3.06 | 1.48 | 0.947 | 1.12 | 1.45 | 0.396 | 0.266 |
| 0.60 | 3.69 | 1.83 | 1.15 | 1.47 | 1.96 | 0.492 | 0.444 |
| 0.65 | 4.61 | 2.44 | 1.6 | 2.11 | 2.73 | 0.751 | 0.788 |
| 0.70 | 5.89 | 3.42 | 2.39 | 3.15 | 3.92 | 1.3 | 1.45 |
| 0.75 | 7.5 | 4.94 | 3.73 | 4.78 | 5.67 | 2.35 | 2.67 |
| 0.80 | 9.48 | 7.09 | 5.86 | 7.15 | 8.07 | 4.33 | 4.9 |
| 0.85 | 14 | 9.85 | 8.8 | 10.2 | 11.2 | 7.7 | 8.52 |

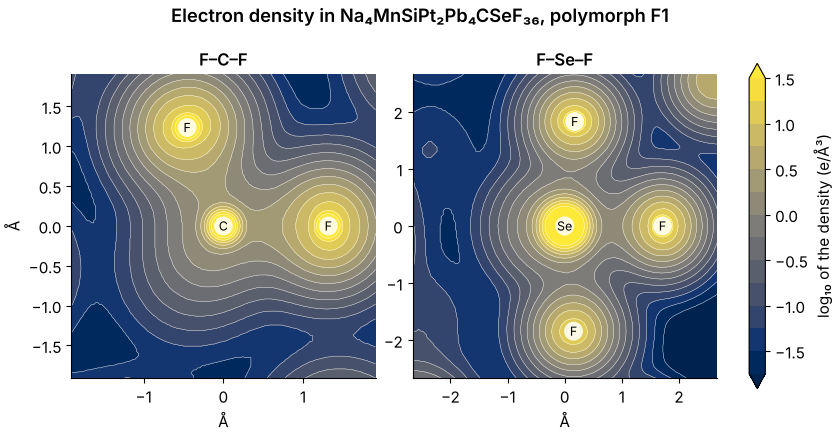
The density of all electrons in planes through F–C–F and F–Se–F, with contours a quarter of a decade apart. Atoms within 0.35 Å of a plane are labelled.

The electron localisation function, ELF, is near 1 where electrons pair, 0.5 in a uniform gas, and near 0 between closed shells. It was found from the smooth valence orbitals, as the mean of the two spins', on a grid of 48×60×64 points, so it is only qualitative near a nucleus, and means nothing inside the cores. These are its values along the same lines.

| Share | C–F | Se–F | Pt–F | Mn–F | Si–F | Pb–F | Na–F |
| --- | --- | --- | --- | --- | --- | --- | --- |
| 0.25 | 0.45 | 0.65 | 0.67 | 0.66 | 0.22 | 0.15 | 0.30 |
| 0.30 | 0.67 | 0.67 | 0.51 | 0.57 | 0.42 | 0.18 | 0.32 |
| 0.35 | 0.80 | 0.69 | 0.33 | 0.41 | 0.60 | 0.28 | 0.18 |
| 0.40 | 0.85 | 0.71 | 0.19 | 0.24 | 0.71 | 0.34 | 0.04 |
| 0.45 | 0.85 | 0.71 | 0.14 | 0.16 | 0.77 | 0.26 | 0.02 |
| 0.50 | 0.84 | 0.72 | 0.16 | 0.22 | 0.81 | 0.15 | 0.07 |
| 0.55 | 0.83 | 0.74 | 0.32 | 0.42 | 0.83 | 0.15 | 0.31 |
| 0.60 | 0.80 | 0.76 | 0.57 | 0.66 | 0.84 | 0.32 | 0.63 |
| 0.65 | 0.75 | 0.78 | 0.73 | 0.79 | 0.83 | 0.59 | 0.78 |
| 0.70 | 0.68 | 0.76 | 0.79 | 0.80 | 0.81 | 0.77 | 0.83 |
| 0.75 | 0.60 | 0.71 | 0.77 | 0.77 | 0.76 | 0.83 | 0.85 |

| Pair | Mean ELF where the density is least |
| --- | --- |
| C–F | 0.75 |
| Se–F | 0.57 |
| Pt–F | 0.20 |
| Mn–F | 0.18 |
| Si–F | 0.70 |
| Pb–F | 0.09 |
| Na–F | 0.01 |

Only the outer shell of Si counts in this ELF, which raises it beside that element even where a bond is ionic. A high value there doesn't show covalent bonding.

Its maxima above 0.6 that lie over 0.45 Å from every nucleus mark bonding pairs, lone pairs, or the closed outer shell of an anion or a cation. One this close to a heavy atom can lie inside its core. In a void with almost no density the function is unreliable. Those over 0.5 Å beyond the nearest atom's covalent radius aren't listed. This is the highest beside each site.

| Nearest site | ELF | Fractional position | Distance (Å) | Next nearest | Its distance (Å) |
| --- | --- | --- | --- | --- | --- |
| Se | 0.98 | 0.583 0.067 0.938 | 0.78 | F11 | 1.97 |
| F27 | 0.88 | 0.958 0.667 0.281 | 0.56 | C | 1.57 |
| F36 | 0.88 | 0.125 0.900 0.453 | 0.54 | C | 1.55 |
| F8 | 0.88 | 0.083 0.650 0.531 | 0.56 | C | 1.58 |
| F15 | 0.88 | 0.229 0.617 0.375 | 0.52 | C | 1.61 |
| F20 | 0.87 | 0.583 0.867 0.688 | 0.56 | Se | 1.91 |
| F33 | 0.87 | 0.312 0.267 0.766 | 0.56 | Pt1 | 2.17 |
| F26 | 0.87 | 0.125 0.217 0.938 | 0.56 | Pt1 | 2.18 |
| F23 | 0.87 | 0.250 0.550 0.016 | 0.53 | Pt1 | 2.07 |
| F12 | 0.87 | 0.396 0.067 0.062 | 0.56 | Pt2 | 2.19 |
| F32 | 0.86 | 0.167 0.767 0.875 | 0.58 | Pt2 | 2.20 |
| F25 | 0.86 | 0.021 0.750 0.156 | 0.56 | Pt2 | 2.12 |
| F18 | 0.86 | 0.562 0.250 0.000 | 0.58 | Pt1 | 2.20 |
| F24 | 0.86 | 0.042 0.950 0.000 | 0.52 | Na1 | 1.86 |
| F9 | 0.86 | 0.583 0.600 0.984 | 0.56 | Pt1 | 2.12 |
| F1 | 0.86 | 0.250 0.000 0.328 | 0.54 | Pt2 | 2.15 |
| F16 | 0.86 | 0.417 0.750 0.141 | 0.55 | Pt2 | 2.10 |
| F3 | 0.86 | 0.500 0.450 0.219 | 0.56 | Pt1 | 2.09 |
| F4 | 0.86 | 0.479 0.783 0.859 | 0.55 | Se | 2.08 |
| F35 | 0.86 | 0.438 0.583 0.578 | 0.57 | Si | 1.94 |
| F31 | 0.86 | 0.625 0.133 0.734 | 0.55 | Na4 | 2.09 |
| F14 | 0.86 | 0.875 0.883 0.375 | 0.55 | Mn | 2.04 |
| F11 | 0.86 | 0.271 0.900 0.750 | 0.57 | F8 | 2.02 |
| F28 | 0.86 | 0.854 0.050 0.938 | 0.55 | Se | 2.02 |
| F7 | 0.86 | 0.667 0.983 0.578 | 0.51 | Mn | 1.98 |
| F30 | 0.86 | 0.167 0.183 0.547 | 0.54 | Mn | 2.10 |
| F34 | 0.86 | 0.042 0.983 0.609 | 0.55 | Mn | 2.00 |
| F10 | 0.86 | 0.771 0.717 0.797 | 0.53 | Si | 1.96 |
| F22 | 0.86 | 0.604 0.433 0.734 | 0.58 | Si | 2.01 |
| F29 | 0.86 | 0.500 0.300 0.453 | 0.56 | Na4 | 2.03 |
| F19 | 0.86 | 0.979 0.250 0.734 | 0.56 | Mn | 1.99 |
| F6 | 0.86 | 0.688 0.167 0.438 | 0.52 | Mn | 2.07 |
| F13 | 0.86 | 0.750 0.683 0.531 | 0.57 | Si | 1.92 |
| F2 | 0.85 | 0.917 0.550 0.594 | 0.52 | Si | 1.96 |
| F21 | 0.85 | 0.125 0.467 0.438 | 0.55 | F8 | 2.30 |
| F5 | 0.85 | 0.812 0.050 0.172 | 0.56 | Na2 | 1.66 |
| F17 | 0.85 | 0.021 0.433 0.172 | 0.52 | F15 | 2.40 |
| C | 0.84 | 0.042 0.700 0.391 | 0.62 | F27 | 0.72 |
| Na1 | 0.78 | 0.792 0.883 0.703 | 1.73 | F28 | 1.87 |
| Mn | 0.73 | 0.854 0.083 0.562 | 0.46 | F7 | 1.50 |

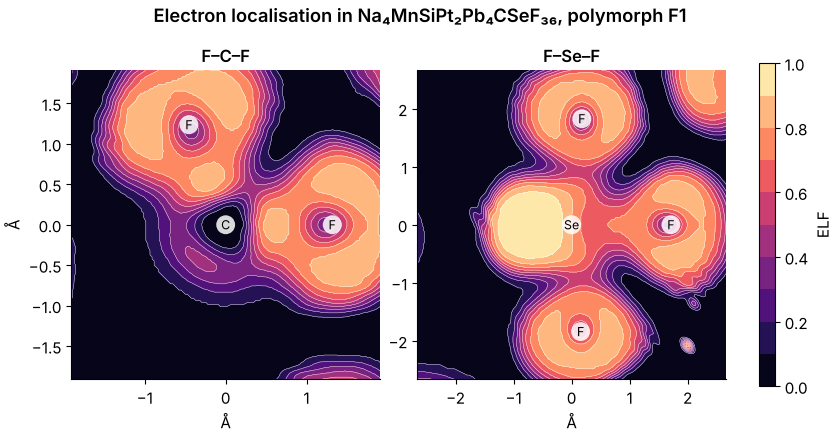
The electron localisation function of the valence electrons in planes through F–C–F and F–Se–F. Atoms within 0.35 Å of a plane are labelled, and values inside their cores mean nothing. Any specks or ragged edges where the density is low are numerical noise.

VASP averages an electron's electrostatic energy in the smooth density over a small sphere round each nucleus. Between atoms of one element, a lower energy tends to bind the core electrons more tightly. It isn't a core level, which also feels exchange and correlation, and the true shape of the atom's own shells inside its sphere. So calculated core levels can split by more or less. These are VASP's values in eV, with the atoms in order of atomic number.

```
 average (electrostatic) potential at core
       1-126.8581       2-120.4877       3-120.7504       4-121.0433       5-120.8280
       6-119.8497       7-120.6900       8-120.5119       9-123.1468      10-120.8484
      11-120.1092      12-120.4880      13-120.7102      14-120.2756      15-120.5647
      16-123.2725      17-120.4688      18-119.8979      19-121.2962      20-120.7832
      21-121.6502      22-119.9271      23-120.5644      24-121.1463      25-120.9473
      26-120.8237      27-120.7847      28-123.1993      29-120.4335      30-120.6286
      31-120.6326      32-120.3875      33-120.2681      34-120.7718      35-120.3160
      36-120.6909      37-123.1784      38 -50.1060      39 -50.4908      40 -50.6737
      41 -50.7334      42 -91.0731      43-100.5830      44 -64.4748      45-102.1903
      46-101.8828      47 -59.4178      48 -59.4333      49 -59.0625      50 -59.0996
```

| Site | Energy at the core (eV) | Below the element's mean (eV) | Madelung potential of the Bader charges (V) | Of the nominal charges (V) |
| --- | --- | --- | --- | --- |
| Na1 | -50.106 | -0.39 | -11.39 | -14.34 |
| Na2 | -50.491 | -0.01 | -10.48 | -12.92 |
| Na3 | -50.674 | +0.17 | -10.30 | -12.70 |
| Na4 | -50.733 | +0.23 | -10.51 | -13.07 |
| Mn | -100.583 | 0.00 | -24.43 | -40.26 |
| Si | -91.073 | 0.00 | -35.31 | -42.97 |
| Pt1 | -102.190 | +0.15 | -19.52 | -35.70 |
| Pt2 | -101.883 | -0.15 | -20.12 | -36.37 |
| Pb1 | -59.418 | +0.16 | -13.99 | -17.54 |
| Pb2 | -59.433 | +0.18 | -14.56 | -18.40 |
| Pb3 | -59.062 | -0.19 | -13.70 | -17.29 |
| Pb4 | -59.100 | -0.15 | -13.98 | -17.95 |
| C | -126.858 | 0.00 | -31.67 | -47.92 |
| Se | -64.475 | 0.00 | -23.84 | -38.17 |
| F1 | -120.488 | -0.41 | +7.12 | +12.77 |
| F2 | -120.750 | -0.15 | +12.93 | +14.44 |
| F3 | -121.043 | +0.14 | +8.38 | +14.22 |
| F4 | -120.828 | -0.07 | +7.90 | +12.53 |
| F5 | -119.850 | -1.05 | +8.20 | +9.99 |
| F6 | -120.690 | -0.21 | +8.71 | +13.76 |
| F7 | -120.512 | -0.39 | +7.93 | +12.66 |
| F8 | -123.147 | +2.25 | +13.04 | +19.17 |
| F9 | -120.848 | -0.05 | +7.50 | +12.99 |
| F10 | -120.109 | -0.79 | +12.14 | +13.28 |
| F11 | -120.488 | -0.41 | +7.71 | +12.38 |
| F12 | -120.710 | -0.19 | +8.19 | +15.06 |
| F13 | -120.276 | -0.62 | +12.51 | +13.61 |
| F14 | -120.565 | -0.33 | +8.14 | +13.05 |
| F15 | -123.272 | +2.37 | +13.28 | +19.38 |
| F16 | -120.469 | -0.43 | +7.13 | +13.06 |
| F17 | -119.898 | -1.00 | +8.06 | +9.65 |
| F18 | -121.296 | +0.40 | +9.17 | +16.13 |
| F19 | -120.783 | -0.12 | +8.82 | +13.79 |
| F20 | -121.650 | +0.75 | +6.47 | +11.49 |
| F21 | -119.927 | -0.97 | +7.70 | +8.95 |
| F22 | -120.564 | -0.33 | +12.95 | +14.28 |
| F23 | -121.146 | +0.25 | +7.89 | +14.10 |
| F24 | -120.947 | +0.05 | +7.30 | +12.75 |
| F25 | -120.824 | -0.08 | +7.25 | +13.05 |
| F26 | -120.785 | -0.11 | +7.15 | +13.16 |
| F27 | -123.199 | +2.30 | +13.45 | +19.95 |
| F28 | -120.433 | -0.47 | +7.56 | +11.59 |
| F29 | -120.629 | -0.27 | +13.19 | +14.76 |
| F30 | -120.633 | -0.27 | +7.67 | +12.33 |
| F31 | -120.388 | -0.51 | +8.21 | +12.16 |
| F32 | -120.268 | -0.63 | +6.65 | +12.35 |
| F33 | -120.772 | -0.13 | +6.65 | +12.69 |
| F34 | -120.316 | -0.58 | +7.04 | +12.25 |
| F35 | -120.691 | -0.21 | +12.22 | +13.33 |
| F36 | -123.178 | +2.28 | +13.01 | +19.40 |

The Madelung potentials are Ewald sums over point charges at the other nuclei. A higher one binds electrons more tightly, but it leaves out the atom's own charge and the shapes of its neighbours, so it need not follow small shifts. Their energy, E = ½ Σ qV, is -7.59 eV per atom with the Bader charges and -16.52 with the nominal ones.

## Elastic constants of Na4MnSiPt2Pb4CSeF36, polymorph F1

The elastic tensor says how hard the crystal is to deform in each way, and so whether it is mechanically stable, how stiff a polycrystal or a film of it would be, and how fast sound travels in it. It is found here by straining the cell a little, relaxing the atoms and reading the stress.

The runs' final points are from VASP's build patched-r10.

The values are for this polymorph's structure F1-1.

### The set-up

The calculations are in VASP, with the projector augmented-wave method, plane waves up to 600 eV and r²SCAN+rVV10 with a Hubbard U of 2.5 eV on Mn's d shell (fitted to HSE06's moment in polymorph F3). The cell has 50 atoms, and its k-mesh is 3×2×2, centred on Γ. There is no spin–orbit coupling. Every distorted cell keeps that mesh and the same Fourier grids, of which the finer is 200×250×270, so that the errors of the grids cancel between cells. VASP calculates one fixed geometry at a time, which is called a point, and a quasi-Newton optimiser outside it moves the atoms between points, with a first guess at the curvatures that it corrects as it goes. The U comes from a separate calculation on this compound, and is held fixed as the cell is strained. No error bar here covers its uncertainty. The spins are parallel, since no other order had been established for this structure in a cell of this size. The cell's moment is 3.00 μB, and the moments within the atoms' spheres are 2.49 μB on Mn.

The U and these settings move the minimum a little, so the cell was relaxed again, from where an earlier relaxation had ended, and then the atoms alone. The points' volumes were 667.66, 654.39, 667.80, 667.80, 667.80, 667.80, 667.80, 667.80, 667.80, 667.80, 667.80 and 667.80 Å³. The second is a deliberate change, which tests the stress against the energy. A soft crystal's stress depends strongly on where its atoms sit, so the limit on forces is 3 meV/Å, or 6 after eight points. VASP's input for the last of these points was:

```
ENCUT = 600
PREC = Normal
LASPH = True
GGA_COMPAT = False
LMAXMIX = 6
LREAL = False
ISIF = 2
ALGO = Normal
EDIFF = 2.5e-06
NELM = 100
NELMIN = 14
NBANDS = 251
ISMEAR = 0
SIGMA = 0.03
NGXF = 200
NGYF = 250
NGZF = 270
NGX = 50
NGY = 64
NGZ = 72
AMIX = 0.2
AMIX_MAG = 0.6
BMIX_MAG = 0.3
AMIN = 0.03
ISPIN = 2
MAGMOM = 0.0 0.0 0.0 0.0 0.0 0.0 0.0 0.0 0.0 0.0 0.0 0.0 0.0 0.0 0.0 0.0 0.0 0.0 0.0 0.0 0.0 0.0 0.0 0.0 0.0 0.0 0.0 0.0 0.0 0.0 0.0 0.0 0.0 0.0 0.0 0.0 0.0 0.0 0.0 0.0 0.0 0.0 2.732 0.0 0.0 0.0 0.0 0.0 0.0 0.0
LDAU = True
LDAUTYPE = 2
LDAUL = -1 -1 -1 -1 2 -1 -1 -1
LDAUU = 0.0 0.0 0.0 0.0 2.5 0.0 0.0 0.0
LDAUJ = 0 0 0 0 0 0 0 0
METAGGA = R2SCAN
LUSE_VDW = True
IVDW_NL = 2
BPARAM = 11.95
CPARAM = 0.0093
```

At the first point the electrons settled in these cycles, whose columns are the step, the energy in eV, its change, the change of the band energy, the number of evaluations, and the residuals of the orbitals and of the density:

```
DAV:   1     0.104234993066E+05    0.10423E+05   -0.20144E+05 10125   0.249E+03
DAV:   2     0.205983089483E+04   -0.83637E+04   -0.77475E+04 10605   0.126E+03
DAV:   3    -0.324914250893E+03   -0.23847E+04   -0.22479E+04 12420   0.627E+02
DAV:   4    -0.775897038439E+03   -0.45098E+03   -0.44001E+03 15105   0.329E+02
DAV:   5    -0.800260852786E+03   -0.24364E+02   -0.23809E+02 15585   0.803E+01
DAV:   6    -0.802065510504E+03   -0.18047E+01   -0.17816E+01 14565   0.186E+01    0.887E+01
DAV:   7    -0.617149508582E+03    0.18492E+03   -0.10720E+02 13410   0.578E+01    0.604E+01
DAV:   8    -0.607874308581E+03    0.92752E+01   -0.47751E+01 15720   0.417E+01    0.456E+01
DAV:   9    -0.608666274121E+03   -0.79197E+00   -0.68803E+00 14685   0.148E+01    0.433E+01
DAV:  10    -0.610130539763E+03   -0.14643E+01   -0.52540E+00 15555   0.160E+01    0.109E+01
DAV:  11    -0.608595627748E+03    0.15349E+01   -0.44625E+00 15315   0.183E+01    0.641E+00
DAV:  12    -0.608642108975E+03   -0.46481E-01   -0.62297E-01 12510   0.274E+00    0.443E+00
DAV:  13    -0.608615926172E+03    0.26183E-01   -0.12219E-01 15705   0.255E+00    0.280E+00
DAV:  14    -0.608609399020E+03    0.65272E-02   -0.38123E-02 14595   0.103E+00    0.272E+00
DAV:  15    -0.608610087851E+03   -0.68883E-03   -0.45554E-03 15285   0.621E-01    0.223E+00
DAV:  16    -0.608609044958E+03    0.10429E-02   -0.31979E-03 14490   0.415E-01    0.168E+00
DAV:  17    -0.608608046233E+03    0.99872E-03   -0.17937E-03 14970   0.303E-01    0.137E+00
DAV:  18    -0.608607350677E+03    0.69556E-03   -0.57952E-04 15135   0.189E-01    0.110E+00
DAV:  19    -0.608606806205E+03    0.54447E-03   -0.59616E-04 15480   0.164E-01    0.855E-01
DAV:  20    -0.608606501614E+03    0.30459E-03   -0.22564E-04 15090   0.102E-01    0.619E-01
DAV:  21    -0.608606277807E+03    0.22381E-03   -0.22423E-04 15465   0.102E-01    0.423E-01
DAV:  22    -0.608606214788E+03    0.63019E-04   -0.69297E-05 15210   0.457E-02    0.315E-01
DAV:  23    -0.608606168302E+03    0.46486E-04   -0.29214E-05 12825   0.397E-02    0.220E-01
DAV:  24    -0.608606135862E+03    0.32439E-04   -0.49176E-05 14670   0.449E-02    0.122E-01
DAV:  25    -0.608606124291E+03    0.11571E-04   -0.11586E-05  9270   0.250E-02    0.674E-02
DAV:  26    -0.608606121536E+03    0.27552E-05   -0.34151E-06  6300   0.132E-02    0.531E-02
DAV:  27    -0.608606117494E+03    0.40418E-05   -0.87892E-06  7560   0.160E-02    0.256E-02
DAV:  28    -0.608606116831E+03    0.66315E-06   -0.16642E-06  5520   0.105E-02
```

For each point the next listing has VASP's last cycle, its energy in eV and its stress, and then the largest force. The stress is in kbar, in the order xx, yy, zz, xy, yz, zx, and is positive in compression. Below, stresses are multiplied by −0.1, to be in GPa and positive in tension, and are put in the order xx, yy, zz, yz, xz, xy.

```
point 1
DAV:  28    -0.608606116831E+03    0.66315E-06   -0.16642E-06  5520   0.105E-02
   1 F= -.60860612E+03 E0= -.60860612E+03  d E =-.169065E-26  mag=     3.0000
  in kB      -3.46461    -3.39917    -3.55216     0.02499     0.07139     0.12366
  largest force 165.6 meV/Å
point 2
DAV:  16    -0.608573047472E+03    0.19132E-06   -0.10597E-06  5265   0.105E-02
   1 F= -.60857305E+03 E0= -.60857305E+03  d E =-.383935E-44  mag=     3.0000
  in kB       4.01256     4.20609     3.99672     0.02758     0.22835    -0.05642
  largest force 184.2 meV/Å
point 3
DAV:  14    -0.608607689411E+03   -0.14588E-07   -0.25889E-08  4800   0.144E-03
   1 F= -.60860769E+03 E0= -.60860769E+03  d E =-.385952E-17  mag=     3.0000
  in kB      -4.43483    -4.40631    -4.37728     0.02398    -0.00705     0.00489
  largest force 10.6 meV/Å
point 4
DAV:   5    -0.608607689493E+03   -0.27816E-07   -0.22656E-07  4800   0.344E-03
   1 F= -.60860769E+03 E0= -.60860769E+03  d E =-.386129E-17  mag=     3.0000
  in kB      -4.43568    -4.40707    -4.37460     0.02525    -0.00734     0.00403
  largest force 10.7 meV/Å
point 5
DAV:  14    -0.608607541590E+03   -0.52896E-08   -0.28409E-08  4800   0.156E-03
   1 F= -.60860754E+03 E0= -.60860754E+03  d E =-.832619E-17  mag=     3.0000
  in kB      -4.32841    -4.37464    -4.39175    -0.01293     0.05663    -0.01014
  largest force 11.6 meV/Å
point 6
DAV:   7    -0.608607757900E+03    0.10746E-06   -0.63747E-06  8520   0.117E-02
   1 F= -.60860776E+03 E0= -.60860776E+03  d E =-.773215E-17  mag=     3.0000
  in kB      -4.40144    -4.40430    -4.40002     0.01479     0.01831     0.00969
  largest force 8.3 meV/Å
point 7
DAV:  10    -0.608605240453E+03   -0.47014E-06   -0.63276E-06  8250   0.135E-02
   1 F= -.60860524E+03 E0= -.60860524E+03  d E =-.184650E-17  mag=     3.0000
  in kB      -4.73404    -4.58274    -4.50962     0.13007    -0.12072     0.11811
  largest force 62.8 meV/Å
point 8
DAV:  14    -0.608607662690E+03   -0.47119E-07   -0.19865E-07  4800   0.350E-03
   1 F= -.60860766E+03 E0= -.60860766E+03  d E =-.388375E-17  mag=     3.0000
  in kB      -4.41109    -4.39370    -4.37716     0.03095    -0.00683     0.03098
  largest force 9.8 meV/Å
point 9
DAV:  14    -0.608607734335E+03   -0.18321E-07   -0.10307E-07  4800   0.305E-03
   1 F= -.60860773E+03 E0= -.60860773E+03  d E =-.505310E-17  mag=     3.0000
  in kB      -4.41422    -4.39980    -4.37757     0.01610    -0.00333     0.00715
  largest force 3.1 meV/Å
point 10
DAV:  14    -0.608607738438E+03   -0.64101E-08   -0.11231E-07  4800   0.329E-03
   1 F= -.60860774E+03 E0= -.60860774E+03  d E =-.504785E-17  mag=     3.0000
  in kB      -4.38592    -4.38747    -4.38078     0.01454     0.00302     0.02580
  largest force 3.4 meV/Å
point 11
DAV:  14    -0.608607753809E+03   -0.19019E-07   -0.66781E-08  4800   0.238E-03
   1 F= -.60860775E+03 E0= -.60860775E+03  d E =-.490442E-17  mag=     3.0000
  in kB      -4.39039    -4.41237    -4.39705     0.01746     0.01245     0.00721
  largest force 2.0 meV/Å
point 12
DAV:  14    -0.608607753786E+03   -0.43656E-10   -0.59336E-09  4440   0.813E-04
   1 F= -.60860775E+03 E0= -.60860775E+03  d E =-.490860E-17  mag=     3.0000
  in kB      -4.39101    -4.41270    -4.39749     0.01775     0.01220     0.00726
  largest force 1.4 meV/Å
```

The last point's cell, and its atoms' positions in Å and forces in eV/Å, follow. The atoms are in the order 1 C, 36 F, 4 Na, 1 Si, 1 Mn, 1 Se, 2 Pt and 4 Pb.

```
  volume of cell :      667.80
      direct lattice vectors                 reciprocal lattice vectors
     7.783819300  0.002066173  0.001630481     0.128450632  0.035952072  0.054713846
    -2.624567647  9.377905872 -0.000507641    -0.000039472  0.106625454  0.053321052
    -2.615697052 -4.575287130  9.147209175    -0.000022898 -0.000000491  0.109316168

 POSITION                                       TOTAL-FORCE (eV/Angst)
 -----------------------------------------------------------------------------------
     -2.07110      4.90832      3.96223         0.000159      0.000160     -0.000052
      1.43843     -1.12322      2.84303         0.000133     -0.000124      0.000069
      3.88529      1.99514      5.33389         0.000306     -0.000109     -0.000019
      1.70173      3.55030      1.89698        -0.000500     -0.000177      0.000045
     -0.31018      3.69337      8.25402         0.000174      0.000014     -0.000380
      5.77635      0.24248      1.63795         0.000078     -0.000111      0.000174
      4.28074     -0.37565      3.88900        -0.000104      0.000247     -0.000290
      1.08915      6.81242      4.83003        -0.000429     -0.000381     -0.000243
     -2.37303      4.19138      5.02451         0.000265      0.000377     -0.000204
      3.19437      5.37124      0.28123         0.000006     -0.000131      0.000294
      2.42875      3.07186      6.93300         0.000202     -0.000145     -0.000061
     -2.19975      5.31809      7.34224         0.000013     -0.000076     -0.000494
      2.94708      0.02891      0.99838        -0.000026     -0.000065     -0.000155
      2.30330      3.62028      4.59161         0.000349      0.000004     -0.000370
      3.10986      6.91625      3.30070         0.000260      0.000364      0.000864
     -0.85821      4.56906      3.51497        -0.000276      0.000960      0.000339
      0.90299      6.79811      1.65095         0.000320      0.000049     -0.000066
      6.24981      2.89417      1.23870         0.000311     -0.000163     -0.000215
      3.72668      2.83419      0.30522        -0.000054      0.000328      0.000010
      4.74723     -0.70726      6.35237        -0.000399      0.000463      0.000071
     -0.08638      5.00974      6.27726         0.000604      0.000283      0.000156
     -1.56538      1.87064      3.86881         0.000520      0.000275     -0.000247
      2.11843      0.75885      6.38898         0.000003     -0.000017      0.000165
     -2.17968      0.22646      8.84900        -0.000052     -0.000018     -0.000246
     -2.28796      8.68585      0.45452        -0.000033     -0.000326     -0.000145
     -1.78179      6.12907      1.12807         0.000002     -0.000046     -0.000162
     -1.60546     -2.38032      8.88940         0.000144      0.000097     -0.000119
      4.81237      4.66614      3.01865         0.000432     -0.000192     -0.000174
      4.00183     -3.64433      8.05921        -0.000120     -0.000110      0.000259
      1.96234      1.29185      4.10082        -0.000162      0.000072     -0.000078
     -1.04032     -0.57067      4.76850        -0.000435     -0.000521      0.000555
      2.18787     -2.08432      7.08558         0.000007     -0.000263      0.000236
     -2.93596      2.71431      8.32554        -0.000348     -0.000093     -0.000160
     -0.20403     -0.50575      7.26061         0.000073      0.000060      0.000008
      6.06512     -2.87290      5.78473        -0.000549      0.000149      0.000013
      0.51653      2.38996      5.62889         0.000250      0.000213     -0.000116
     -2.06703      6.18991      4.26566        -0.001354     -0.000355     -0.000119
     -4.39050      5.02120      7.46562        -0.000151     -0.000095      0.000404
      3.13897      7.48309      1.07606         0.000640     -0.000173      0.000098
      1.48228      5.25582      3.30688         0.000311     -0.000236      0.000020
      1.90994     -1.08445      5.02687        -0.000062     -0.000029      0.000417
      2.19608      2.23494      5.53119         0.000041     -0.000030      0.000035
      5.25078     -1.62481      4.82965        -0.000501      0.000022      0.000770
      2.17183     -3.88820      7.87872        -0.000367     -0.000236     -0.000081
     -0.54683     -0.77571      9.14242        -0.000186      0.000239     -0.000280
     -0.68649      7.73680      1.03606         0.000209     -0.000149     -0.000534
      3.16488     -0.29138      8.59384         0.000047     -0.000044     -0.000057
     -1.58220      1.42481      6.26669         0.000140      0.000197      0.000030
      4.21381      1.62330      2.63183         0.000061      0.000014      0.000031
     -0.01362      1.32527      2.07273         0.000050     -0.000169      0.000008
 -----------------------------------------------------------------------------------
    total drift:                                0.012116      0.007599     -0.010871
```

This is the unstrained structure of polymorph F1. Reduced by its symmetry, with the conventional cell in Å and degrees and one atom of each site, it is:

```
P1; a 7.784, b 9.738, c 10.557, α 110.5, β 104.3, γ 105.6
Na 0.025 0.934 0.816
Na 0.731 0.855 0.118
Na 0.560 0.737 0.361
Na 0.481 0.152 0.549
Mn 0.880 0.084 0.528
Si 0.665 0.533 0.605
Pt 0.402 0.405 0.999
Pt 0.247 0.880 0.113
Pb 0.866 0.427 0.939
Pb 0.191 0.486 0.685
Pb 0.744 0.313 0.288
Pb 0.159 0.252 0.227
C 0.127 0.735 0.433
Se 0.570 0.005 0.861
F 0.300 0.032 0.311
F 0.863 0.497 0.583
F 0.450 0.480 0.207
F 0.545 0.834 0.902
F 0.840 0.113 0.179
F 0.749 0.167 0.425
F 0.649 0.984 0.528
F 0.121 0.715 0.549
F 0.619 0.588 0.031
F 0.802 0.697 0.758
F 0.310 0.959 0.803
F 0.434 0.056 0.109
F 0.677 0.631 0.502
F 0.829 0.913 0.361
F 0.246 0.675 0.384
F 0.451 0.813 0.180
F 0.975 0.374 0.135
F 0.597 0.318 0.033
F 0.932 0.263 0.694
F 0.512 0.869 0.686
F 0.078 0.406 0.423
F 0.649 0.421 0.698
F 0.212 0.496 0.967
F 0.043 0.950 0.050
F 0.053 0.714 0.123
F 0.195 0.220 0.972
F 0.951 0.658 0.330
F 0.824 0.041 0.881
F 0.523 0.356 0.448
F 0.107 0.193 0.521
F 0.594 0.155 0.775
F 0.176 0.733 0.910
F 0.353 0.333 0.794
F 0.992 0.002 0.632
F 0.460 0.555 0.615
F 0.190 0.888 0.466
Na has 5 or 6 F at 2.21–2.61 Å; Mn has 6 F at 1.77–1.85 Å; Si has 6 F at 1.65–1.73 Å; Pt has 6 F at 1.93–1.95 Å; Pb has 5 or 7 F at 2.31–2.78 Å; C has 4 F at 1.32–1.34 Å; Se has 5 F at 1.71–1.97 Å.
```

Tensors and directions refer to the frame that has x along a and y in the plane of a and b. In it the conventional cell's vectors, in Å, are:

```
a = 7.7838 0.0021 0.0016
b = -2.6246 9.3779 -0.0005
c = -2.6157 -4.5753 9.1472
```

### The strained cells

Hooke's law in Voigt's notation is σ = C ε, where the indices 1 to 6 stand for xx, yy, zz, yz, xz and xy, and a shear is the engineering strain, twice the tensor's entry. The symmetry of this cell leaves 21 independent constants. Each strain gives six stresses, and 6 strains fix them all. Each is taken with both signs, and half the difference of the two stresses is used, which cancels the stress at rest and the term of second order. In each run the first point has the atoms carried along by the strain, and the later ones relax them at a fixed cell. The last geometry is calculated again, from its own orbitals, since the stress settles later than the energy. The forces' change between such repeats is their noise, and can take them a little over the limit.

Strain 1 is ε₁ = 1%.

```
point 1
DAV:  22    -0.608565740545E+03    0.22252E-05   -0.86346E-06  7920   0.366E-02
   1 F= -.60856574E+03 E0= -.60856574E+03  d E =-.119615E-89  mag=     3.0001
  in kB     -24.54204   -11.26751    -9.32906     0.65059     0.41471    -0.99702
  largest force 463.9 meV/Å
point 2
DAV:  13    -0.608596784886E+03   -0.13886E-05   -0.26076E-06  5216   0.162E-02
   1 F= -.60859678E+03 E0= -.60859678E+03  d E =-.165113E-42  mag=     3.0000
  in kB      -9.35185    -6.79719    -6.93960    -0.35999    -0.03525    -0.16458
  largest force 32.8 meV/Å
point 3
DAV:  10    -0.608596985106E+03   -0.18740E-05   -0.18559E-05 10608   0.263E-02
   1 F= -.60859699E+03 E0= -.60859699E+03  d E =-.889329E-33  mag=     3.0000
  in kB      -9.28962    -6.42648    -6.52527    -0.34530    -0.05572    -0.07707
  largest force 25.7 meV/Å
point 4
DAV:   9    -0.608597529848E+03    0.15182E-05   -0.10797E-05  8032   0.177E-02
   1 F= -.60859753E+03 E0= -.60859753E+03  d E =-.832730E-30  mag=     3.0000
  in kB      -9.70790    -6.64238    -6.83922    -0.29339     0.01858    -0.11964
  largest force 6.5 meV/Å
point 5
DAV:  14    -0.608597534730E+03   -0.34903E-07   -0.27194E-07  4584   0.523E-03
   1 F= -.60859753E+03 E0= -.60859753E+03  d E =-.356304E-28  mag=     3.0000
  in kB      -9.69447    -6.71908    -6.92360    -0.30331    -0.05510    -0.15625
  largest force 7.2 meV/Å
point 6
DAV:  14    -0.608597570842E+03   -0.28056E-07   -0.15855E-07  4504   0.389E-03
   1 F= -.60859757E+03 E0= -.60859757E+03  d E =-.255248E-26  mag=     3.0000
  in kB      -9.58711    -6.65264    -6.87703    -0.31784    -0.03501    -0.12763
  largest force 2.9 meV/Å
point 7
DAV:  14    -0.608597596175E+03   -0.22461E-07   -0.15167E-07  4528   0.379E-03
   1 F= -.60859760E+03 E0= -.60859760E+03  d E =-.528367E-25  mag=     3.0000
  in kB      -9.52712    -6.61221    -6.84365    -0.30833    -0.02225    -0.11119
  largest force 3.1 meV/Å
point 8
DAV:  14    -0.608597578749E+03   -0.79526E-08   -0.12782E-07  4320   0.364E-03
   1 F= -.60859758E+03 E0= -.60859758E+03  d E =-.743539E-24  mag=     3.0000
  in kB      -9.57773    -6.66315    -6.89988    -0.32038    -0.03788    -0.13029
  largest force 2.7 meV/Å
point 9
DAV:  14    -0.608597599951E+03   -0.36678E-07   -0.13969E-07  4360   0.372E-03
   1 F= -.60859760E+03 E0= -.60859760E+03  d E =-.111533E-22  mag=     3.0000
  in kB      -9.56807    -6.64358    -6.86879    -0.32211    -0.02819    -0.12391
  largest force 2.1 meV/Å
point 10
DAV:  14    -0.608597600110E+03   -0.23720E-08   -0.18605E-08  4220   0.142E-03
   1 F= -.60859760E+03 E0= -.60859760E+03  d E =-.121677E-21  mag=     3.0000
  in kB      -9.56652    -6.64170    -6.86688    -0.32195    -0.02834    -0.12385
  largest force 1.9 meV/Å
```

The last point's cell, positions and forces are:

```
  volume of cell :      674.48
      direct lattice vectors                 reciprocal lattice vectors
     7.861657500  0.002066200  0.001630500     0.127178843  0.035952071  0.054713846
    -2.650813300  9.377905900 -0.000507600    -0.000039082  0.106625453  0.053321051
    -2.641854100 -4.575287100  9.147209200    -0.000022672 -0.000000492  0.109316168

 POSITION                                       TOTAL-FORCE (eV/Angst)
 -----------------------------------------------------------------------------------
     -2.10190      4.92123      3.95975        -0.000092     -0.000161     -0.000160
      1.46262     -1.11755      2.84538        -0.000306      0.000112     -0.000127
      3.92237      2.00289      5.33058        -0.000817      0.000392      0.000038
      1.71641      3.54431      1.89556        -0.000099     -0.000251     -0.000095
     -0.32708      3.69440      8.24664         0.000360      0.000139      0.000285
      5.84663      0.23762      1.64664         0.000751      0.000298     -0.000312
      4.31689     -0.38661      3.88530        -0.000043     -0.000224      0.000209
      1.11759      6.80094      4.84600        -0.000006      0.000345     -0.000298
     -2.40661      4.20877      5.02483        -0.000881      0.000225     -0.000449
      3.19085      5.38129      0.27735        -0.000021     -0.000295     -0.000205
      2.45643      3.05742      6.93770        -0.000166     -0.000593     -0.000009
     -2.21192      5.33808      7.36079         0.000276      0.000059      0.000814
      3.00558      0.01477      1.01266        -0.000254     -0.000166      0.000048
      2.31623      3.61773      4.60223         0.000230     -0.000303      0.000185
      3.12407      6.90742      3.30412         0.000557      0.000230      0.000073
     -0.88477      4.58509      3.52066        -0.000639      0.000680      0.000092
      0.88882      6.78054      1.66148        -0.000129      0.000216      0.000007
      6.30975      2.88172      1.22385         0.000492      0.000037     -0.000353
      3.75625      2.85564      0.30520        -0.000672      0.000133     -0.000366
      4.79702     -0.70024      6.34966        -0.000292     -0.000045      0.000589
     -0.11436      5.01176      6.26813        -0.000384     -0.000464     -0.000120
     -1.58820      1.88388      3.87010         0.000222      0.000111     -0.000187
      2.16764      0.74320      6.38335        -0.000315      0.000392     -0.000264
     -2.20588      0.20529      8.84737        -0.000186     -0.000024     -0.000275
     -2.27023      8.71577      0.45261         0.000728     -0.000475      0.000411
     -1.80071      6.14577      1.12061         0.000240      0.000175     -0.000086
     -1.60801     -2.39239      8.89599         0.000157      0.000173     -0.000249
      4.86624      4.66898      3.01199         0.000040      0.000721     -0.000190
      4.03274     -3.67315      8.03665        -0.000142     -0.000125     -0.000343
      2.00445      1.29029      4.09527         0.000183     -0.000245      0.000144
     -1.07927     -0.56126      4.75828        -0.000388     -0.000260      0.000403
      2.22670     -2.07754      7.09042        -0.000648     -0.000291      0.000380
     -2.95654      2.71490      8.33043        -0.000284      0.000571      0.000261
     -0.21611     -0.49985      7.25865        -0.000100      0.000291     -0.000169
      6.12764     -2.86164      5.78997        -0.000008      0.000132     -0.000367
      0.54331      2.35471      5.63542         0.000782     -0.000479     -0.000478
     -2.10603      6.20425      4.25623        -0.000300      0.000290     -0.000142
     -4.42851      5.02182      7.46201         0.001129     -0.001396      0.000659
      3.10784      7.48185      1.08338         0.001564      0.000332     -0.000404
      1.48846      5.24196      3.31580         0.000405     -0.000193      0.000390
      1.98741     -1.08573      5.01679         0.000051      0.000070      0.000029
      2.22866      2.22460      5.53176        -0.000077      0.000143      0.000001
      5.29942     -1.62574      4.83179         0.000812     -0.000432      0.000497
      2.19637     -3.88579      7.87578         0.000128     -0.000430     -0.000080
     -0.55872     -0.77724      9.14109        -0.001048     -0.000301     -0.000750
     -0.68576      7.74127      1.03933        -0.000569      0.000371      0.000554
      3.20358     -0.28320      8.59532        -0.000536      0.000244      0.000209
     -1.59001      1.42708      6.25760        -0.000260      0.000124      0.000141
      4.26634      1.61776      2.63008         0.000397     -0.000136     -0.000194
     -0.02288      1.32756      2.07524         0.000159      0.000279      0.000252
 -----------------------------------------------------------------------------------
    total drift:                                0.010670      0.004037     -0.007719
```

Strain 1 reversed is ε₁ = −1%.

```
point 1
DAV:  22    -0.608562866097E+03   -0.17876E-06   -0.13963E-05  9392   0.333E-02
   1 F= -.60856287E+03 E0= -.60856287E+03  d E =-.716910-130  mag=     3.0000
  in kB      17.44602     3.05881     0.95191    -0.68938    -0.43336     1.10075
  largest force 496.9 meV/Å
point 2
DAV:  12    -0.608592944930E+03    0.36999E-06   -0.43684E-06  5800   0.181E-02
   1 F= -.60859294E+03 E0= -.60859294E+03  d E =-.731653E-93  mag=     3.0000
  in kB       0.42747    -2.00634    -1.58527     0.49146     0.07654     0.11682
  largest force 69.5 meV/Å
point 3
DAV:  12    -0.608590729171E+03   -0.51960E-06   -0.20227E-06  5520   0.108E-02
   1 F= -.60859073E+03 E0= -.60859073E+03  d E =-.485763E-71  mag=     3.0000
  in kB      -0.48913    -2.50317    -2.23813     0.42551     0.03754    -0.19465
  largest force 133.8 meV/Å
point 4
DAV:  11    -0.608596058436E+03   -0.21044E-05   -0.16459E-05  8776   0.199E-02
   1 F= -.60859606E+03 E0= -.60859606E+03  d E =-.220542E-62  mag=     3.0000
  in kB       0.90704    -1.71219    -1.56400     0.39298    -0.05952    -0.09675
  largest force 29.4 meV/Å
point 5
DAV:  14    -0.608595906306E+03   -0.90629E-07   -0.37207E-07  4784   0.605E-03
   1 F= -.60859591E+03 E0= -.60859591E+03  d E =-.139244E-52  mag=     3.0000
  in kB       1.16373    -1.74242    -1.50360     0.27514    -0.17551    -0.01386
  largest force 18.2 meV/Å
point 6
DAV:  14    -0.608596355135E+03   -0.50721E-07   -0.26360E-07  4872   0.525E-03
   1 F= -.60859636E+03 E0= -.60859636E+03  d E =-.223623E-51  mag=     3.0000
  in kB       0.98891    -1.86887    -1.68049     0.36932    -0.08552    -0.01738
  largest force 6.4 meV/Å
point 7
DAV:  14    -0.608596387094E+03   -0.21217E-07   -0.15701E-07  4576   0.382E-03
   1 F= -.60859639E+03 E0= -.60859639E+03  d E =-.783712E-50  mag=     3.0000
  in kB       1.04003    -1.90346    -1.71423     0.38329    -0.10260    -0.00209
  largest force 6.9 meV/Å
point 8
DAV:  14    -0.608596403407E+03   -0.32014E-09   -0.12658E-07  4560   0.359E-03
   1 F= -.60859640E+03 E0= -.60859640E+03  d E =-.357796E-49  mag=     3.0000
  in kB       1.00005    -1.92728    -1.69486     0.36584    -0.08882    -0.00318
  largest force 3.4 meV/Å
point 9
DAV:  14    -0.608596423346E+03   -0.24869E-07   -0.17999E-07  4416   0.455E-03
   1 F= -.60859642E+03 E0= -.60859642E+03  d E =-.116070E-47  mag=     3.0000
  in kB       1.03672    -1.82698    -1.64592     0.37274    -0.09914    -0.00504
  largest force 3.0 meV/Å
point 10
DAV:  14    -0.608596423458E+03   -0.71304E-09   -0.20436E-08  4224   0.136E-03
   1 F= -.60859642E+03 E0= -.60859642E+03  d E =-.226751E-47  mag=     3.0000
  in kB       1.03015    -1.83311    -1.65165     0.37274    -0.09884    -0.00505
  largest force 2.8 meV/Å
```

The last point's cell, positions and forces are:

```
  volume of cell :      661.12
      direct lattice vectors                 reciprocal lattice vectors
     7.705981100  0.002066200  0.001630500     0.129748113  0.035952071  0.054713845
    -2.598321900  9.377905900 -0.000507600    -0.000039872  0.106625453  0.053321051
    -2.589540100 -4.575287100  9.147209200    -0.000023130 -0.000000492  0.109316168

 POSITION                                       TOTAL-FORCE (eV/Angst)
 -----------------------------------------------------------------------------------
     -2.04175      4.89555      3.95889         0.000908     -0.000434     -0.001684
      1.41886     -1.12853      2.84028         0.000066     -0.000154      0.000801
      3.85142      1.97931      5.34263         0.000270      0.000216     -0.000335
      1.68805      3.55769      1.90026         0.000294      0.000340     -0.000328
     -0.29336      3.69066      8.25687         0.000506     -0.000657     -0.000002
      5.70832      0.24871      1.62794         0.000182     -0.000057     -0.000275
      4.25151     -0.36237      3.88856         0.001169     -0.000486     -0.000097
      1.05546      6.83155      4.81339         0.001096      0.000572     -0.000111
     -2.33952      4.17150      5.01670        -0.001138     -0.001497      0.001043
      3.19308      5.36505      0.28618        -0.000093      0.000291     -0.000030
      2.40419      3.08584      6.92766        -0.000596      0.000001     -0.000048
     -2.19138      5.29043      7.31686        -0.000386     -0.000481      0.000267
      2.89954      0.03685      0.98424         0.000009     -0.000058     -0.000310
      2.30472      3.62069      4.57995         0.000008      0.001132     -0.000585
      3.09429      6.92356      3.30027        -0.000471     -0.000522     -0.000157
     -0.83157      4.55818      3.50443        -0.000567      0.000777      0.000123
      0.91563      6.80763      1.64360         0.000123      0.000365      0.000215
      6.19551      2.90936      1.25351         0.000386      0.000233     -0.000507
      3.69963      2.81605      0.30931         0.000007     -0.000023     -0.000683
      4.69760     -0.70961      6.35455         0.000124      0.000478     -0.000348
     -0.05723      5.01193      6.28618         0.001076     -0.000235     -0.001097
     -1.53835      1.85553      3.86779        -0.000516      0.000861     -0.000349
      2.06197      0.77602      6.39547        -0.000278     -0.000776      0.000382
     -2.15259      0.24537      8.85056         0.000571      0.000130      0.000219
     -2.29579      8.66104      0.45263         0.000266     -0.000543      0.000369
     -1.76314      6.11419      1.13283         0.000027      0.000006      0.000626
     -1.59696     -2.37079      8.88412         0.000563     -0.000153      0.000250
      4.75893      4.66240      3.01818         0.000330     -0.000634      0.000213
      3.96214     -3.60867      8.08851         0.000256     -0.000224     -0.000888
      1.92421      1.29295      4.10638         0.000420      0.000005     -0.000714
     -0.99742     -0.58445      4.78144        -0.000005     -0.000132     -0.000103
      2.14074     -2.09283      7.08280        -0.000173      0.000469      0.000260
     -2.91065      2.70865      8.32133        -0.000438     -0.000106      0.000349
     -0.19205     -0.51393      7.26404         0.000162      0.000274     -0.000954
      5.99541     -2.88411      5.78195         0.000049     -0.000111     -0.000223
      0.49434      2.43419      5.61461        -0.000486     -0.000001     -0.000900
     -2.03443      6.17517      4.27148        -0.000980      0.002416      0.000868
     -4.36465      5.02584      7.46989         0.000237     -0.000083      0.000273
      3.15168      7.48610      1.07356        -0.000150     -0.000180     -0.000013
      1.47917      5.26513      3.30681        -0.000435     -0.000070      0.000242
      1.80251     -1.08846      5.04800        -0.000289     -0.000244      0.000660
      2.16741      2.24451      5.53012        -0.000109     -0.000393      0.000309
      5.19994     -1.62192      4.82827        -0.001082     -0.000336     -0.000087
      2.14032     -3.89168      7.88077        -0.000906      0.001005      0.002285
     -0.53351     -0.77391      9.14583        -0.000244      0.001330     -0.000312
     -0.68314      7.73071      1.03252        -0.000140     -0.001949      0.001056
      3.13150     -0.29978      8.59125        -0.000306     -0.000695     -0.000201
     -1.56585      1.42490      6.27684         0.000195     -0.000218      0.000963
      4.16412      1.63017      2.63581         0.000324      0.000356     -0.000290
     -0.00185      1.32227      2.06779         0.000167      0.000196     -0.000140
 -----------------------------------------------------------------------------------
    total drift:                                0.002034     -0.000311      0.005414
```

Strain 2 is ε₂ = 1%.

```
point 1
DAV:  25    -0.608568893249E+03   -0.14029E-05   -0.74641E-06  7560   0.450E-02
   1 F= -.60856889E+03 E0= -.60856889E+03  d E =-.216497E-78  mag=     2.9996
  in kB     -11.16413   -22.83701   -10.22255    -1.50579     0.31251    -0.80125
  largest force 564.2 meV/Å
point 2
DAV:  11    -0.608596810380E+03   -0.15249E-05   -0.11140E-05  7744   0.195E-02
   1 F= -.60859681E+03 E0= -.60859681E+03  d E =-.422609E-44  mag=     3.0000
  in kB      -6.79838    -8.30084    -6.88598     0.26010    -0.06776     0.17310
  largest force 42.3 meV/Å
point 3
DAV:  10    -0.608597578493E+03   -0.55238E-06   -0.92045E-06  7280   0.179E-02
   1 F= -.60859758E+03 E0= -.60859758E+03  d E =-.113477E-35  mag=     3.0000
  in kB      -6.27938    -8.52247    -6.79659     0.05354    -0.30285     0.01188
  largest force 29.3 meV/Å
point 4
DAV:   9    -0.608597892193E+03    0.19245E-05   -0.44923E-06  6040   0.206E-02
   1 F= -.60859789E+03 E0= -.60859789E+03  d E =-.237242E-30  mag=     3.0000
  in kB      -6.58065    -9.15980    -7.00717     0.00147    -0.24806    -0.01969
  largest force 8.9 meV/Å
point 5
DAV:  14    -0.608597946464E+03   -0.19427E-08   -0.36849E-07  4640   0.640E-03
   1 F= -.60859795E+03 E0= -.60859795E+03  d E =-.718100E-25  mag=     3.0000
  in kB      -6.75893    -9.38700    -7.18820     0.03611    -0.13606    -0.00192
  largest force 15.8 meV/Å
point 6
DAV:  14    -0.608598065056E+03   -0.31083E-07   -0.22707E-07  4560   0.487E-03
   1 F= -.60859807E+03 E0= -.60859807E+03  d E =-.570338E-23  mag=     3.0000
  in kB      -6.65827    -9.16151    -7.09377     0.03816    -0.18364     0.00548
  largest force 2.9 meV/Å
point 7
DAV:  14    -0.608598061525E+03   -0.16546E-07   -0.19302E-07  4512   0.432E-03
   1 F= -.60859806E+03 E0= -.60859806E+03  d E =-.489939E-22  mag=     3.0000
  in kB      -6.62079    -9.10472    -7.03348     0.03256    -0.17979     0.00584
  largest force 3.8 meV/Å
point 8
DAV:  14    -0.608598075388E+03   -0.19121E-07   -0.12294E-07  4416   0.343E-03
   1 F= -.60859808E+03 E0= -.60859808E+03  d E =-.204599E-21  mag=     3.0000
  in kB      -6.60886    -9.10757    -7.04627     0.05198    -0.17184    -0.00538
  largest force 2.8 meV/Å
point 9
DAV:  14    -0.608598069607E+03   -0.10688E-07   -0.13759E-07  4312   0.385E-03
   1 F= -.60859807E+03 E0= -.60859807E+03  d E =-.920522E-21  mag=     3.0000
  in kB      -6.64307    -9.14648    -7.06463     0.03905    -0.18240     0.00649
  largest force 2.2 meV/Å
point 10
DAV:  14    -0.608598069610E+03   -0.18263E-08   -0.16535E-08  4224   0.119E-03
   1 F= -.60859807E+03 E0= -.60859807E+03  d E =-.457007E-20  mag=     3.0000
  in kB      -6.64214    -9.14562    -7.06403     0.03890    -0.18240     0.00641
  largest force 1.1 meV/Å
```

The last point's cell, positions and forces are:

```
  volume of cell :      674.48
      direct lattice vectors                 reciprocal lattice vectors
     7.783819300  0.002086900  0.001630500     0.128450631  0.035596110  0.054713845
    -2.624567600  9.471685000 -0.000507600    -0.000039473  0.105569755  0.053321051
    -2.615697100 -4.621040000  9.147209200    -0.000022899 -0.000000487  0.109316168

 POSITION                                       TOTAL-FORCE (eV/Angst)
 -----------------------------------------------------------------------------------
     -2.06443      4.94384      3.94951         0.000083      0.000334     -0.000224
      1.42257     -1.13619      2.84157        -0.000076     -0.000126      0.000241
      3.88519      2.02085      5.30075         0.000116     -0.000597     -0.000672
      1.67041      3.58997      1.89938         0.000110      0.000492     -0.000313
     -0.29988      3.76751      8.25587         0.000348      0.000859     -0.000044
      5.78613      0.23580      1.64168        -0.000529      0.000267     -0.000149
      4.27765     -0.38229      3.89197        -0.000067     -0.000129     -0.000688
      1.08608      6.88959      4.82166        -0.000395      0.000142     -0.000024
     -2.36070      4.22788      5.01485        -0.000341      0.000598      0.000748
      3.16454      5.42802      0.30811        -0.000642     -0.000252     -0.000087
      2.45812      3.09446      6.92699         0.000777     -0.000344     -0.000670
     -2.19315      5.37693      7.34336         0.001091      0.000251      0.000184
      2.95827      0.00839      1.00992        -0.000045     -0.000187      0.000019
      2.27722      3.64039      4.59136        -0.000306     -0.000299      0.000057
      3.10992      6.99703      3.30299         0.000254     -0.000933      0.000126
     -0.85400      4.60233      3.49731        -0.000174      0.000447      0.000222
      0.89329      6.86160      1.66372        -0.000040      0.000080     -0.000077
      6.24006      2.89627      1.22880         0.000088      0.000336     -0.000155
      3.71320      2.88561      0.32005        -0.000172      0.000708     -0.000161
      4.73776     -0.72143      6.35244        -0.000314      0.000409     -0.000588
     -0.07802      5.08583      6.27859        -0.000693     -0.000200      0.000477
     -1.55314      1.87336      3.86146        -0.000173      0.000156     -0.000116
      2.14608      0.77547      6.39086         0.000193      0.000076     -0.000449
     -2.19772      0.22244      8.84850        -0.000256      0.000179     -0.000154
     -2.27028      8.77993      0.44135         0.000090     -0.000114      0.000005
     -1.78774      6.20914      1.11488         0.000619      0.000423     -0.000071
     -1.60151     -2.38763      8.88037         0.000210      0.000491      0.000228
      4.81466      4.69875      3.00958         0.000081     -0.000365      0.000142
      4.00827     -3.68216      8.06724         0.000711     -0.000036     -0.000403
      1.94143      1.30998      4.10556        -0.000467     -0.000274     -0.000023
     -1.04820     -0.57938      4.77649        -0.000536     -0.000584     -0.000145
      2.19798     -2.09619      7.09635         0.000429      0.000260      0.000211
     -2.90548      2.74414      8.33421         0.000197     -0.000058      0.000376
     -0.19755     -0.48991      7.27242         0.000112     -0.000337      0.000280
      6.05898     -2.88853      5.78548         0.000029      0.000697      0.000012
      0.51812      2.40001      5.67135         0.000238      0.000372      0.000241
     -2.06018      6.22574      4.24938        -0.000477     -0.000491     -0.000054
     -4.38874      5.07212      7.45454         0.000523     -0.000301     -0.000012
      3.12173      7.56302      1.07746        -0.000048     -0.000178      0.000487
      1.49249      5.30725      3.31399        -0.000201     -0.000300      0.000150
      1.92215     -1.08246      5.02891         0.000049     -0.000198      0.000158
      2.19618      2.25367      5.53178         0.000148      0.000224      0.000052
      5.24565     -1.63861      4.83058         0.000120     -0.000653      0.000478
      2.17769     -3.91572      7.88226         0.000164     -0.000162     -0.000670
      2.05463      3.84839      0.00300         0.000388     -0.000289      0.000193
     -0.68438      7.81346      1.03800         0.000093     -0.000205      0.000856
      3.14713     -0.30177      8.60726        -0.000156      0.000036      0.000153
     -1.59195      1.41702      6.25413        -0.000360     -0.000600     -0.000439
      4.22261      1.61781      2.62815        -0.000405      0.000223      0.000017
     -0.00452      1.33315      2.05024        -0.000386      0.000151      0.000276
 -----------------------------------------------------------------------------------
    total drift:                                0.006050      0.006694     -0.002808
```

Strain 2 reversed is ε₂ = −1%.

```
point 1
DAV:  22    -0.608567000049E+03   -0.47087E-06   -0.13693E-05  9040   0.338E-02
   1 F= -.60856700E+03 E0= -.60856700E+03  d E =-.518541-133  mag=     3.0000
  in kB       3.00724    15.36463     1.94590     1.74713    -0.31571     0.89011
  largest force 606.5 meV/Å
point 2
DAV:  12    -0.608595349502E+03   -0.58222E-07   -0.16582E-06  5408   0.145E-02
   1 F= -.60859535E+03 E0= -.60859535E+03  d E =-.906643-107  mag=     3.0000
  in kB      -1.90914     0.41534    -1.84612    -0.11502     0.34575    -0.20196
  largest force 60.1 meV/Å
point 3
DAV:  11    -0.608595999153E+03   -0.56135E-06   -0.57857E-06  5904   0.149E-02
   1 F= -.60859600E+03 E0= -.60859600E+03  d E =-.113357E-79  mag=     3.0000
  in kB      -2.10068     0.28267    -1.43051    -0.00621     0.26297    -0.09031
  largest force 39.9 meV/Å
point 4
DAV:   9    -0.608596875084E+03    0.24574E-05   -0.13097E-05  8952   0.262E-02
   1 F= -.60859688E+03 E0= -.60859688E+03  d E =-.610153E-66  mag=     3.0000
  in kB      -1.86672     0.68627    -1.35694    -0.03771     0.36620    -0.02040
  largest force 17.7 meV/Å
point 5
DAV:  14    -0.608596792842E+03   -0.18748E-06   -0.63461E-07  4816   0.774E-03
   1 F= -.60859679E+03 E0= -.60859679E+03  d E =-.355370E-65  mag=     3.0000
  in kB      -1.80689     0.86184    -1.40682    -0.09939     0.30739    -0.08739
  largest force 33.1 meV/Å
point 6
DAV:  14    -0.608597279356E+03   -0.35587E-07   -0.34810E-07  4888   0.639E-03
   1 F= -.60859728E+03 E0= -.60859728E+03  d E =-.333215E-62  mag=     3.0000
  in kB      -1.90569     0.53454    -1.52847    -0.07109     0.24111    -0.15516
  largest force 7.2 meV/Å
point 7
DAV:  14    -0.608597302599E+03   -0.80618E-08   -0.24411E-07  4584   0.503E-03
   1 F= -.60859730E+03 E0= -.60859730E+03  d E =-.223436E-60  mag=     3.0000
  in kB      -1.95112     0.44008    -1.51163    -0.07549     0.30440    -0.11384
  largest force 6.8 meV/Å
point 8
DAV:  14    -0.608597350482E+03   -0.26797E-07   -0.18984E-07  4608   0.436E-03
   1 F= -.60859735E+03 E0= -.60859735E+03  d E =-.444403E-59  mag=     3.0000
  in kB      -1.93423     0.47370    -1.51660    -0.08334     0.27006    -0.12836
  largest force 2.2 meV/Å
point 9
DAV:  14    -0.608597358117E+03   -0.34997E-07   -0.14318E-07  4360   0.394E-03
   1 F= -.60859736E+03 E0= -.60859736E+03  d E =-.211785E-57  mag=     3.0000
  in kB      -1.91604     0.52218    -1.52460    -0.07883     0.27099    -0.12253
  largest force 2.4 meV/Å
point 10
DAV:  14    -0.608597358220E+03    0.70577E-09   -0.12476E-08  4224   0.122E-03
   1 F= -.60859736E+03 E0= -.60859736E+03  d E =-.660786E-57  mag=     3.0000
  in kB      -1.91750     0.52111    -1.52582    -0.07882     0.27079    -0.12272
  largest force 1.5 meV/Å
```

The last point's cell, positions and forces are:

```
  volume of cell :      661.12
      direct lattice vectors                 reciprocal lattice vectors
     7.783819300  0.002045500  0.001630500     0.128450632  0.036315223  0.054713846
    -2.624567600  9.284126800 -0.000507600    -0.000039472  0.107702479  0.053321051
    -2.615697100 -4.529534200  9.147209200    -0.000022899 -0.000000497  0.109316168

 POSITION                                       TOTAL-FORCE (eV/Angst)
 -----------------------------------------------------------------------------------
     -2.07977      4.87354      3.97209        -0.000170     -0.000119      0.000526
      1.45826     -1.11247      2.84392         0.000226     -0.000064     -0.000221
      3.88668      1.96994      5.36846        -0.000197      0.000182      0.000781
      1.73157      3.51219      1.89412         0.000175      0.000267     -0.000285
     -0.32170      3.61816      8.25169        -0.000116     -0.001005     -0.000043
      5.76989      0.24840      1.63595        -0.000085     -0.000114      0.000367
      4.28486     -0.37022      3.88623        -0.000300      0.000755      0.000276
      1.09232      6.73466      4.84058        -0.000800      0.000224     -0.000665
     -2.38720      4.15508      5.03070         0.000343      0.000521     -0.000042
      3.22469      5.31570      0.25492        -0.000211      0.000271     -0.000119
      2.39819      3.05374      6.93484        -0.000083      0.000108     -0.000005
     -2.20938      5.25593      7.34003        -0.000446     -0.000453     -0.000613
      2.93931      0.04687      0.98633        -0.000130      0.000377      0.000120
      2.33046      3.59714      4.58719         0.000171      0.000451      0.000227
      3.10923      6.83412      3.30020        -0.000196      0.000873     -0.000275
     -0.86291      4.53927      3.53157         0.000466      0.000296     -0.000252
      0.91326      6.73275      1.63694         0.000398     -0.000188      0.000265
      6.26188      2.89092      1.24906        -0.000015      0.000107      0.000051
      3.74040      2.78498      0.29300         0.000418      0.000291      0.000336
      4.75699     -0.69279      6.35313        -0.000033     -0.000755      0.000762
     -0.09594      4.93418      6.27674        -0.000126      0.000368     -0.000180
     -1.57666      1.86767      3.87620         0.000044     -0.000320      0.000154
      2.09283      0.74423      6.38922        -0.000244     -0.000549     -0.000370
     -2.16085      0.23217      8.84793         0.000338     -0.000298     -0.000048
     -2.30370      8.59221      0.46817         0.000085     -0.000121     -0.000044
     -1.77568      6.04894      1.13895         0.000269     -0.000477      0.000015
     -1.60968     -2.37015      8.89918         0.000545     -0.000566     -0.000011
      4.81034      4.63246      3.02337        -0.000165     -0.000261      0.000227
      3.99098     -3.60181      8.05408        -0.000086      0.000683     -0.000243
      1.98686      1.26943      4.09767         0.000023      0.000055     -0.000034
     -1.03206     -0.56280      4.76143         0.000332     -0.000704      0.000349
      2.17195     -2.07321      7.07554        -0.000531     -0.000295     -0.000336
     -2.96766      2.68299      8.31573         0.000170     -0.000007      0.000160
     -0.20912     -0.51919      7.24966        -0.000443     -0.000563      0.000221
      6.07064     -2.85722      5.78696        -0.000315     -0.000678     -0.000470
      0.51717      2.37773      5.58257         0.000006     -0.000371     -0.000381
     -2.07914      6.15469      4.27927        -0.000607      0.000859     -0.001063
     -4.39742      4.97424      7.48337         0.000217      0.000398     -0.000013
      3.15497      7.40399      1.07540        -0.000167      0.000133      0.000096
      1.46837      5.20354      3.29964         0.000035      0.000123      0.000162
      1.89942     -1.08777      5.02515        -0.000293      0.000347      0.000247
      2.19778      2.21596      5.52957        -0.000203     -0.000007     -0.000068
      5.25620     -1.61164      4.83021        -0.000156     -0.000199      0.000238
      2.16186     -3.86090      7.87544         0.000429      0.000376      0.000755
     -0.53219     -0.77671      9.13506         0.000276      0.000443     -0.000414
     -0.68732      7.65890      1.03300         0.000058     -0.000256     -0.000063
      3.18440     -0.28380      8.57977         0.000666     -0.000231     -0.000083
     -1.56988      1.43400      6.28035         0.000299      0.000198     -0.000057
      4.20660      1.62739      2.63563         0.000208      0.000151      0.000078
     -0.02121      1.31790      2.09759        -0.000082     -0.000258     -0.000014
 -----------------------------------------------------------------------------------
    total drift:                                0.004088      0.006955     -0.014083
```

Strain 3 is ε₃ = 1%.

```
point 1
DAV:  27    -0.608564965284E+03   -0.56300E-06   -0.10679E-06  5376   0.194E-02
   1 F= -.60856497E+03 E0= -.60856497E+03  d E =-.872788E-85  mag=     2.9999
  in kB      -9.27657   -10.25892   -24.69226     0.61742    -0.15539     0.98039
  largest force 420.6 meV/Å
point 2
DAV:  11    -0.608597039765E+03   -0.11765E-05   -0.41938E-06  6224   0.201E-02
   1 F= -.60859704E+03 E0= -.60859704E+03  d E =-.104137E-45  mag=     3.0000
  in kB      -7.06129    -7.19638    -8.98448     0.13145     0.39199    -0.44357
  largest force 23.2 meV/Å
point 3
DAV:  10    -0.608597420043E+03   -0.92566E-06   -0.72515E-06  6584   0.157E-02
   1 F= -.60859742E+03 E0= -.60859742E+03  d E =-.129241E-35  mag=     3.0000
  in kB      -6.73326    -6.87678    -9.04885     0.12475     0.38889    -0.53501
  largest force 20.4 meV/Å
point 4
DAV:   8    -0.608597673399E+03    0.13329E-05   -0.28249E-06  5760   0.127E-02
   1 F= -.60859767E+03 E0= -.60859767E+03  d E =-.171946E-31  mag=     3.0000
  in kB      -6.91232    -7.04407    -9.42778     0.11345     0.40440    -0.45597
  largest force 6.0 meV/Å
point 5
DAV:  14    -0.608597617177E+03   -0.10783E-07   -0.18516E-07  4608   0.443E-03
   1 F= -.60859762E+03 E0= -.60859762E+03  d E =-.104059E-26  mag=     3.0000
  in kB      -6.98564    -7.12291    -9.44965     0.11055     0.39743    -0.45094
  largest force 8.2 meV/Å
point 6
DAV:  14    -0.608597691412E+03   -0.84983E-08   -0.15103E-07  4608   0.398E-03
   1 F= -.60859769E+03 E0= -.60859769E+03  d E =-.234586E-23  mag=     3.0000
  in kB      -6.96529    -7.08356    -9.40441     0.12715     0.40878    -0.45095
  largest force 2.5 meV/Å
point 7
DAV:  14    -0.608597681735E+03    0.28522E-08   -0.15353E-07  4608   0.425E-03
   1 F= -.60859768E+03 E0= -.60859768E+03  d E =-.335720E-22  mag=     3.0000
  in kB      -7.01270    -7.09312    -9.35408     0.10627     0.36523    -0.46197
  largest force 3.5 meV/Å
point 8
DAV:  14    -0.608597700101E+03   -0.21762E-07   -0.15057E-07  4472   0.371E-03
   1 F= -.60859770E+03 E0= -.60859770E+03  d E =-.350097E-21  mag=     3.0000
  in kB      -6.96375    -7.06744    -9.36499     0.11466     0.39589    -0.45333
  largest force 2.8 meV/Å
point 9
DAV:  14    -0.608597694559E+03    0.16887E-07   -0.14233E-07  4352   0.414E-03
   1 F= -.60859769E+03 E0= -.60859769E+03  d E =-.602616E-21  mag=     3.0000
  in kB      -7.00912    -7.08313    -9.36575     0.13018     0.38940    -0.43996
  largest force 2.5 meV/Å
point 10
DAV:  14    -0.608597694597E+03    0.47221E-08   -0.20617E-08  4224   0.182E-03
   1 F= -.60859769E+03 E0= -.60859769E+03  d E =-.122586E-20  mag=     3.0000
  in kB      -7.01069    -7.08404    -9.36630     0.13001     0.38952    -0.43992
  largest force 2.5 meV/Å
```

The last point's cell, positions and forces are:

```
  volume of cell :      674.48
      direct lattice vectors                 reciprocal lattice vectors
     7.783819300  0.002066200  0.001646800     0.128450632  0.035952071  0.054172124
    -2.624567600  9.377905900 -0.000512700    -0.000039473  0.106625453  0.052793120
    -2.615697100 -4.575287100  9.238681300    -0.000022899 -0.000000491  0.108233829

 POSITION                                       TOTAL-FORCE (eV/Angst)
 -----------------------------------------------------------------------------------
     -2.05952      4.90942      4.01005        -0.000056     -0.000173     -0.000319
      1.44495     -1.13047      2.86108         0.000339      0.000083      0.000001
      3.88504      2.00980      5.34150        -0.000193     -0.000471     -0.000335
      1.70406      3.56603      1.89311         0.000050      0.000566     -0.000618
     -0.29992      3.70671      8.35222         0.000076      0.000347      0.000534
      5.78111      0.24605      1.66545         0.000535      0.000012      0.000061
      4.29433     -0.36921      3.93664        -0.000496     -0.001097      0.000133
      1.07348      6.81561      4.86264         0.000701     -0.000078     -0.000120
     -2.34800      4.19169      5.07486         0.000016     -0.000155     -0.000618
      3.19544      5.38396      0.27490         0.000055     -0.000276     -0.000267
      2.45146      3.09819      6.95165         0.000352     -0.001265     -0.000888
     -2.20008      5.29773      7.41032         0.000631      0.000271      0.000148
      2.95255      0.02062      1.01283        -0.000626      0.000323      0.000262
      2.26199      3.59898      4.60350        -0.000162     -0.000738      0.000549
      3.10419      6.91788      3.34296        -0.000291     -0.000845      0.000303
     -0.84749      4.57696      3.55463         0.000231      0.001322     -0.000101
      0.89825      6.78670      1.66445        -0.000347     -0.000256      0.000462
      6.25326      2.90306      1.25823         0.000699     -0.000116     -0.000563
      3.73186      2.84753      0.31538         0.000251      0.000115      0.000192
      4.74126     -0.72184      6.40347         0.000204      0.000435     -0.000522
     -0.06795      5.01244      6.36777        -0.001163      0.000305      0.000964
     -1.55753      1.85851      3.89585         0.000067      0.000569      0.000213
      2.15720      0.76871      6.45493         0.000078      0.000592     -0.001386
     -2.17885      0.22648      8.91971        -0.000009     -0.000142     -0.000090
     -2.28430      8.68969      0.46393        -0.000014      0.000121     -0.000263
     -1.78573      6.12370      1.13511         0.000945     -0.000355      0.000226
     -1.59593     -2.37487      8.98047         0.000094      0.000114     -0.000331
      4.82008      4.66230      3.07179         0.001131      0.000161      0.000453
      3.99313     -3.61882      8.16808         0.000653      0.000524     -0.000043
      1.94433      1.26402      4.15965        -0.000238      0.000710      0.000874
     -1.03893     -0.58718      4.83826        -0.000570      0.000454     -0.000742
      2.17469     -2.08058      7.15856         0.000068      0.000341     -0.000003
     -2.94148      2.71174      8.42871        -0.000168      0.000015      0.000249
     -0.20069     -0.49518      7.34540         0.000266      0.000142      0.000116
      3.41820      6.48180      5.82874        -0.000162      0.001173      0.000336
      0.51571      2.36634      5.70989         0.000531     -0.000511      0.000150
     -2.06178      6.19152      4.31321        -0.000915     -0.000945      0.000017
     -4.40184      5.03799      7.55789        -0.000949     -0.000363     -0.000267
      3.11713      7.48691      1.10023        -0.000023     -0.000075      0.000163
      1.47914      5.25665      3.33209        -0.000031      0.000257     -0.000399
      1.89371     -1.07548      5.07845        -0.000001     -0.000612     -0.000008
      2.19573      2.23102      5.57202         0.000284      0.000456      0.000386
      5.24306     -1.63440      4.87825        -0.000330      0.000091     -0.000318
      2.16457     -3.88256      7.96178         0.000600      0.000013     -0.000655
     -0.54264     -0.76517      9.22922        -0.000380      0.000793     -0.000379
     -0.68819      7.73177      1.04853        -0.000398     -0.002240      0.001045
      3.16477     -0.29791      8.68709        -0.000936      0.000253      0.000359
     -1.59543      1.40724      6.30380        -0.000376     -0.000208      0.000287
      4.21535      1.61720      2.66175         0.000089     -0.000108      0.000393
     -0.00940      1.33324      2.08424        -0.000110      0.000470      0.000358
 -----------------------------------------------------------------------------------
    total drift:                               -0.007382      0.013653      0.003023
```

Strain 3 reversed is ε₃ = −1%.

```
point 1
DAV:  22    -0.608561253865E+03   -0.94800E-06   -0.99937E-06  7728   0.265E-02
   1 F= -.60856125E+03 E0= -.60856125E+03  d E =-.101046-124  mag=     3.0000
  in kB       0.88337     1.93798    17.69551    -0.64211     0.26323    -1.15883
  largest force 444.1 meV/Å
point 2
DAV:  12    -0.608593490671E+03   -0.97688E-06   -0.47116E-06  6624   0.167E-02
   1 F= -.60859349E+03 E0= -.60859349E+03  d E =-.217107-101  mag=     3.0000
  in kB      -1.81585    -1.82938     0.82513    -0.23563    -0.00251     0.06259
  largest force 40.3 meV/Å
point 3
DAV:  11    -0.608594341651E+03   -0.50727E-06   -0.17542E-06  5240   0.151E-02
   1 F= -.60859434E+03 E0= -.60859434E+03  d E =-.345579E-90  mag=     3.0000
  in kB      -1.94468    -1.24934     0.66260     0.00964    -0.49956     0.64794
  largest force 40.8 meV/Å
point 4
DAV:   9    -0.608595253238E+03    0.44979E-06   -0.13435E-05  9152   0.219E-02
   1 F= -.60859525E+03 E0= -.60859525E+03  d E =-.132438E-83  mag=     3.0000
  in kB      -1.61946    -1.44162     0.95801    -0.08658    -0.35260     0.43725
  largest force 6.4 meV/Å
point 5
DAV:  14    -0.608595147689E+03   -0.11298E-06   -0.29268E-07  4712   0.574E-03
   1 F= -.60859515E+03 E0= -.60859515E+03  d E =-.369671E-73  mag=     3.0000
  in kB      -1.75293    -1.69401     0.74930    -0.10609    -0.24650     0.27366
  largest force 11.4 meV/Å
point 6
DAV:  14    -0.608595326941E+03   -0.76107E-08   -0.16042E-07  4616   0.432E-03
   1 F= -.60859533E+03 E0= -.60859533E+03  d E =-.152247E-64  mag=     3.0000
  in kB      -1.75344    -1.68599     0.69933    -0.09827    -0.24008     0.32570
  largest force 7.3 meV/Å
point 7
DAV:  14    -0.608595348020E+03   -0.32815E-07   -0.22485E-07  4632   0.491E-03
   1 F= -.60859535E+03 E0= -.60859535E+03  d E =-.118605E-59  mag=     3.0000
  in kB      -1.66851    -1.55820     0.75478    -0.05025    -0.26184     0.44136
  largest force 9.5 meV/Å
point 8
DAV:  14    -0.608595409852E+03   -0.21624E-07   -0.15230E-07  4600   0.380E-03
   1 F= -.60859541E+03 E0= -.60859541E+03  d E =-.313551E-56  mag=     3.0000
  in kB      -1.71201    -1.61750     0.74484    -0.07458    -0.27280     0.36483
  largest force 4.4 meV/Å
point 9
DAV:  14    -0.608595424303E+03   -0.60172E-08   -0.15437E-07  4432   0.412E-03
   1 F= -.60859542E+03 E0= -.60859542E+03  d E =-.113735E-53  mag=     3.0000
  in kB      -1.72154    -1.56267     0.81829    -0.07221    -0.29084     0.37003
  largest force 2.5 meV/Å
point 10
DAV:  14    -0.608595424359E+03   -0.52387E-09   -0.16561E-08  4224   0.130E-03
   1 F= -.60859542E+03 E0= -.60859542E+03  d E =-.259869E-52  mag=     3.0000
  in kB      -1.72265    -1.56311     0.81735    -0.07232    -0.29099     0.37048
  largest force 1.9 meV/Å
```

The last point's cell, positions and forces are:

```
  volume of cell :      661.12
      direct lattice vectors                 reciprocal lattice vectors
     7.783819300  0.002066200  0.001614200     0.128450632  0.035952071  0.055266511
    -2.624567600  9.377905900 -0.000502500    -0.000039473  0.106625453  0.053859648
    -2.615697100 -4.575287100  9.055737100    -0.000022899 -0.000000492  0.110420371

 POSITION                                       TOTAL-FORCE (eV/Angst)
 -----------------------------------------------------------------------------------
     -2.08779      4.90640      3.91182        -0.000547      0.000143     -0.000373
      1.44028     -1.11439      2.83079         0.000363     -0.000534      0.000605
      3.88683      1.97853      5.32340         0.000605      0.000558      0.000227
      1.69931      3.54417      1.89877         0.000270     -0.000136     -0.000357
     -0.32114      3.67652      8.15389        -0.000747     -0.000009      0.000015
      5.77677      0.24153      1.60488         0.000016      0.000362     -0.000240
      4.27854     -0.37795      3.83564         0.000320      0.000823      0.000814
      1.09352      6.82096      4.79551        -0.000118     -0.000353     -0.000183
     -2.39828      4.19157      4.97353         0.000113      0.000647      0.001071
      3.19328      5.36436      0.27892         0.000426     -0.000315      0.000176
      2.40692      3.03355      6.91593        -0.000243      0.000639      0.001158
     -2.19699      5.34345      7.27440        -0.001068      0.000083     -0.000453
      2.94816      0.03591      0.98508         0.000019      0.000788     -0.000388
      2.34847      3.64513      4.58770         0.000603      0.000611     -0.000417
      3.11085      6.90755      3.26232        -0.000214      0.000879      0.000080
     -0.87258      4.56619      3.47311        -0.000250     -0.000028     -0.001036
      0.90964      6.80669      1.63888         0.000476     -0.000148     -0.000318
      6.25204      2.88984      1.21112         0.000090      0.000104     -0.000417
      3.72344      2.82701      0.29636         0.000388     -0.000574     -0.000122
      4.75436     -0.68778      6.29933         0.000013     -0.000629      0.001084
     -0.10391      5.01023      6.18800        -0.000566     -0.000608     -0.000318
     -1.56831      1.88310      3.83945         0.000067     -0.000321     -0.000199
      2.07856      0.74383      6.31060        -0.000640     -0.000972     -0.000019
     -2.17892      0.22891      8.77205         0.000218      0.000221     -0.000022
     -2.28740      8.68475      0.45065         0.000052      0.000024      0.000217
     -1.77757      6.13770      1.12807         0.000364     -0.000003     -0.000012
     -1.61054     -2.38479      8.79878        -0.000135     -0.000318     -0.000176
      4.80086      4.66271      2.96372        -0.000214      0.000426      0.001027
      4.01288     -3.67973      7.95203         0.000011     -0.000626      0.000595
      1.98273      1.32797      4.03493         0.000494      0.000630     -0.001295
     -1.03740     -0.56334      4.69962         0.000381     -0.000352      0.000323
      2.21034     -2.08817      7.02407         0.000058      0.000027     -0.000051
     -2.93295      2.72016      8.22542        -0.000265      0.000359     -0.000385
     -0.20349     -0.52016      7.17236         0.000262     -0.000474     -0.000484
      6.07367     -2.85376      5.74471        -0.000180     -0.000808     -0.000465
      0.52060      2.41548      5.54498        -0.000512     -0.000058     -0.001054
     -2.08462      6.18851      4.21284         0.000475     -0.000196     -0.000076
     -4.37762      4.99040      7.37458         0.000199     -0.000553     -0.000126
      3.16129      7.47996      1.05520         0.000006      0.000014     -0.000112
      1.47688      5.25238      3.29313        -0.000596      0.000769      0.000604
      1.88038     -1.11248      4.99762        -0.000453      0.001243     -0.000370
      2.19841      2.23673      5.48697         0.000133     -0.000411     -0.000448
      5.25421     -1.61557      4.78143         0.000691     -0.000117      0.000144
      2.18203     -3.89670      7.79928         0.000413     -0.000306      0.000807
     -0.54929     -0.78271      9.05310        -0.000192     -0.001074      0.001569
     -0.68145      7.74275      1.02837         0.000232      0.000307     -0.000249
      3.16597     -0.27429      8.49958        -0.000045     -0.000272      0.000028
     -1.56491      1.44040      6.22405        -0.000529      0.000689     -0.000096
      4.21616      1.62902      2.59979        -0.000138     -0.000227     -0.000344
     -0.01332      1.32210      2.05512        -0.000110      0.000078      0.000063
 -----------------------------------------------------------------------------------
    total drift:                                0.008318     -0.016876      0.018204
```

Strain 4 is ε₄ = 1.5%.

```
point 1
DAV:  24    -0.608578780439E+03    0.62866E-06   -0.38015E-06  5560   0.157E-02
   1 F= -.60857878E+03 E0= -.60857878E+03  d E =-.305680-123  mag=     3.0000
  in kB      -3.79883    -3.85477    -4.61280    -1.32120    -9.17988     1.06959
  largest force 381.8 meV/Å
point 2
DAV:  11    -0.608598071317E+03   -0.42646E-06   -0.39093E-06  5544   0.159E-02
   1 F= -.60859807E+03 E0= -.60859807E+03  d E =-.938079E-93  mag=     3.0000
  in kB      -4.38482    -4.79829    -3.92075    -0.43553    -2.52487     0.19565
  largest force 49.5 meV/Å
point 3
DAV:  11    -0.608597847200E+03    0.30862E-06   -0.81048E-06  8088   0.185E-02
   1 F= -.60859785E+03 E0= -.60859785E+03  d E =-.398952E-65  mag=     3.0000
  in kB      -4.45199    -4.69784    -3.65600     0.02194    -2.03849     0.03981
  largest force 37.4 meV/Å
point 4
DAV:  10    -0.608599284567E+03   -0.97921E-06   -0.19248E-05  9264   0.230E-02
   1 F= -.60859928E+03 E0= -.60859928E+03  d E =-.127503E-60  mag=     3.0000
  in kB      -4.20694    -4.71993    -3.73233    -0.29034    -2.51521     0.21302
  largest force 14.8 meV/Å
point 5
DAV:  14    -0.608599374539E+03   -0.45176E-07   -0.54159E-07  4696   0.777E-03
   1 F= -.60859937E+03 E0= -.60859937E+03  d E =-.209567E-57  mag=     3.0000
  in kB      -4.15166    -4.47672    -3.58717    -0.19443    -2.56861     0.27740
  largest force 17.6 meV/Å
point 6
DAV:  14    -0.608599580685E+03   -0.28849E-07   -0.27428E-07  4536   0.557E-03
   1 F= -.60859958E+03 E0= -.60859958E+03  d E =-.297046E-56  mag=     3.0000
  in kB      -4.29851    -4.65521    -3.74097    -0.25570    -2.55173     0.22196
  largest force 3.7 meV/Å
point 7
DAV:  14    -0.608599593671E+03   -0.75161E-08   -0.19188E-07  4552   0.490E-03
   1 F= -.60859959E+03 E0= -.60859959E+03  d E =-.665070E-54  mag=     3.0000
  in kB      -4.31168    -4.68838    -3.76091    -0.24735    -2.53447     0.22957
  largest force 4.3 meV/Å
point 8
DAV:  14    -0.608599606486E+03   -0.36518E-07   -0.18830E-07  4448   0.479E-03
   1 F= -.60859961E+03 E0= -.60859961E+03  d E =-.973352E-52  mag=     3.0000
  in kB      -4.23510    -4.63383    -3.72338    -0.23804    -2.55113     0.22250
  largest force 3.0 meV/Å
point 9
DAV:  14    -0.608599604596E+03   -0.95024E-08   -0.15663E-07  4384   0.409E-03
   1 F= -.60859960E+03 E0= -.60859960E+03  d E =-.103771E-48  mag=     3.0000
  in kB      -4.28221    -4.67077    -3.73121    -0.24288    -2.52399     0.22621
  largest force 2.6 meV/Å
point 10
DAV:  14    -0.608599604688E+03    0.12151E-08   -0.21624E-08  4224   0.173E-03
   1 F= -.60859960E+03 E0= -.60859960E+03  d E =-.361243E-45  mag=     3.0000
  in kB      -4.27694    -4.66596    -3.72615    -0.24317    -2.52398     0.22618
  largest force 2.4 meV/Å
```

The last point's cell, positions and forces are:

```
  volume of cell :      667.76
      direct lattice vectors                 reciprocal lattice vectors
     7.783819300  0.002078400  0.001646000     0.128450632  0.035543716  0.054447268
    -2.624567600  9.377902100  0.069826700    -0.000039472  0.106231521  0.052524315
    -2.615697100 -4.506683000  9.112894500    -0.000022899 -0.000820409  0.109322321

 POSITION                                       TOTAL-FORCE (eV/Angst)
 -----------------------------------------------------------------------------------
     -2.06294      4.91942      4.02278        -0.000203     -0.000457      0.000194
      1.45916     -1.11916      2.84485         0.000084     -0.000287     -0.000275
      3.87269      2.01787      5.33776        -0.000118     -0.000059     -0.000538
      1.69013      3.57357      1.92074        -0.000460     -0.000150     -0.000528
     -0.32838      3.75838      8.29625         0.000222     -0.000113      0.000014
      5.76472      0.25468      1.63910         0.000282     -0.000134     -0.000514
      4.26884     -0.35254      3.88573         0.000044     -0.000324     -0.000899
      1.10514      6.82967      4.88705         0.000167     -0.000040      0.000327
     -2.35504      4.20922      5.09447        -0.000002      0.000653     -0.000537
      3.18809      5.38090      0.30206        -0.000499      0.000011      0.000316
      2.42572      3.09286      6.94840         0.000042      0.000197     -0.000101
     -2.19462      5.42229      7.39216         0.000363      0.000208      0.000004
      2.92903      0.04897      0.99153         0.000221     -0.000637      0.000354
      2.31440      3.67053      4.61303        -0.000133      0.000020     -0.000133
      3.12003      6.94925      3.35930        -0.000467     -0.000288      0.000464
     -0.85064      4.58343      3.57285        -0.000928     -0.000201      0.000165
      0.92087      6.81986      1.69197         0.000049      0.000331     -0.000404
      6.24004      2.90599      1.24431         0.000037     -0.000208      0.000012
      3.71859      2.84436      0.31789        -0.000310     -0.000026      0.000212
      4.75226     -0.67467      6.34076         0.000269      0.000195     -0.000615
     -0.09083      5.08044      6.32735        -0.000557     -0.000343     -0.001277
     -1.57535      1.90320      3.86670        -0.000119     -0.000287      0.000313
      2.08913      0.79306      6.37325         0.000022     -0.000123     -0.000376
     -2.18734      0.30771      8.83644        -0.000294      0.000233     -0.000269
     -2.30517      8.67406      0.54035         0.000241     -0.000309      0.000484
     -1.76355      6.12594      1.19629         0.000263      0.000444     -0.000846
     -1.61586     -2.30176      8.87702         0.000138      0.000219     -0.000215
      4.81727      4.66316      3.08602        -0.000195      0.001378      0.001070
      4.01376     -3.61734      8.03682         0.000391      0.000123     -0.000619
      1.94481      1.34914      4.09336        -0.000775      0.000209     -0.000373
     -1.04120     -0.52912      4.75325         0.000129      0.000533     -0.000148
      2.22735     -2.00806      7.08490         0.000288     -0.000390      0.000030
     -2.95599      2.80635      8.34899         0.000716      0.000057     -0.000532
     -0.20894     -0.44862      7.24731         0.000296      0.000838     -0.000317
      6.08196     -2.83425      5.77476        -0.000146      0.000352      0.000496
      0.50822      2.45364      5.63013         0.000128     -0.000232     -0.000304
     -2.06665      6.20235      4.31595         0.001247     -0.000082      0.000852
     -4.37869      5.03923      7.50769        -0.000295      0.001086      0.000842
      3.16661      7.49407      1.13128        -0.000121      0.000280      0.000179
      1.48246      5.28992      3.33555        -0.001144     -0.001223      0.000506
      1.93862     -1.05657      5.01839         0.000081      0.000467     -0.000075
      2.18611      2.27703      5.53331        -0.000026     -0.000060     -0.000167
      5.25741     -1.59501      4.81960         0.000164      0.000515     -0.000173
      2.17970     -3.82205      7.86233         0.000229      0.000065      0.000613
     -0.55623     -0.69785      9.13055        -0.000895     -0.001385      0.001795
     -0.68495      7.74526      1.10128         0.000443     -0.000933      0.001225
      3.15122     -0.19341      8.58424         0.000474     -0.000547     -0.000085
     -1.58498      1.46119      6.25341         0.000287      0.000416      0.000073
      4.20432      1.64210      2.62873         0.000074      0.000075     -0.000053
     -0.02237      1.33487      2.07255         0.000296     -0.000069     -0.000169
 -----------------------------------------------------------------------------------
    total drift:                                0.004621      0.005065      0.000146
```

Strain 4 reversed is ε₄ = −1.5%.

```
point 1
DAV:  22    -0.608578526194E+03    0.21023E-05   -0.53526E-06  6344   0.248E-02
   1 F= -.60857853E+03 E0= -.60857853E+03  d E =-.586861-131  mag=     3.0000
  in kB      -5.05696    -4.79551    -3.97447     1.30691     9.19895    -1.05972
  largest force 368.4 meV/Å
point 2
DAV:  11    -0.608597904021E+03   -0.47217E-06   -0.46646E-06  5776   0.170E-02
   1 F= -.60859790E+03 E0= -.60859790E+03  d E =-.610556E-85  mag=     3.0000
  in kB      -4.32404    -4.10448    -4.73909     0.38392     2.49998    -0.37582
  largest force 39.3 meV/Å
point 3
DAV:  11    -0.608598274373E+03   -0.47759E-06   -0.54181E-06  6680   0.161E-02
   1 F= -.60859827E+03 E0= -.60859827E+03  d E =-.266563E-70  mag=     3.0000
  in kB      -4.39058    -3.88012    -4.68521     0.07390     1.98264    -0.03093
  largest force 52.6 meV/Å
point 4
DAV:  10    -0.608599308438E+03    0.14559E-06   -0.64242E-06  7112   0.173E-02
   1 F= -.60859931E+03 E0= -.60859931E+03  d E =-.125104E-61  mag=     3.0000
  in kB      -4.46847    -3.86659    -4.80158     0.21488     2.31570    -0.23090
  largest force 33.7 meV/Å
point 5
DAV:  14    -0.608599010173E+03   -0.10270E-06   -0.47323E-07  4896   0.715E-03
   1 F= -.60859901E+03 E0= -.60859901E+03  d E =-.143949E-52  mag=     3.0000
  in kB      -4.44518    -4.04559    -5.05311     0.36649     2.70899    -0.40500
  largest force 41.1 meV/Å
point 6
DAV:  14    -0.608599544061E+03   -0.65324E-07   -0.34556E-07  4856   0.638E-03
   1 F= -.60859954E+03 E0= -.60859954E+03  d E =-.107976E-45  mag=     3.0000
  in kB      -4.47176    -3.96755    -4.85005     0.24499     2.43316    -0.25760
  largest force 6.7 meV/Å
point 7
DAV:  14    -0.608599571723E+03   -0.27627E-07   -0.17137E-07  4536   0.437E-03
   1 F= -.60859957E+03 E0= -.60859957E+03  d E =-.887656E-40  mag=     3.0000
  in kB      -4.51979    -3.99272    -4.92063     0.25096     2.42149    -0.24106
  largest force 6.1 meV/Å
point 8
DAV:  14    -0.608599600770E+03   -0.28806E-07   -0.15677E-07  4448   0.417E-03
   1 F= -.60859960E+03 E0= -.60859960E+03  d E =-.641264E-37  mag=     3.0000
  in kB      -4.50535    -3.98438    -4.94350     0.25019     2.40959    -0.24676
  largest force 3.2 meV/Å
point 9
DAV:  14    -0.608599610759E+03   -0.82218E-08   -0.14007E-07  4344   0.400E-03
   1 F= -.60859961E+03 E0= -.60859961E+03  d E =-.313924E-36  mag=     3.0000
  in kB      -4.45115    -4.03351    -4.95005     0.23319     2.37660    -0.26097
  largest force 5.0 meV/Å
point 10
DAV:  14    -0.608599610758E+03    0.56607E-08   -0.14286E-08  4224   0.133E-03
   1 F= -.60859961E+03 E0= -.60859961E+03  d E =-.653961E-36  mag=     3.0000
  in kB      -4.45132    -4.03416    -4.95044     0.23313     2.37653    -0.26104
  largest force 4.6 meV/Å
```

The last point's cell, positions and forces are:

```
  volume of cell :      667.76
      direct lattice vectors                 reciprocal lattice vectors
     7.783819300  0.002054000  0.001615000     0.128450631  0.036364470  0.054986579
    -2.624567600  9.377909700 -0.070841900    -0.000039473  0.107031382  0.054123787
    -2.615697100 -4.643891200  9.181523900    -0.000022899  0.000819426  0.109322313

 POSITION                                       TOTAL-FORCE (eV/Angst)
 -----------------------------------------------------------------------------------
     -2.08811      4.90002      3.89697         0.000741      0.001980     -0.002009
      1.42120     -1.12888      2.84571         0.000190     -0.000076     -0.000214
      3.90314      1.96866      5.33152         0.000113     -0.000410      0.000349
      1.71731      3.53852      1.87379        -0.000485     -0.000076      0.000470
     -0.29049      3.62473      8.20778        -0.000361     -0.000559      0.000098
      5.79391      0.23485      1.63141         0.000125     -0.000081      0.000063
      4.30691     -0.39195      3.88671        -0.000890     -0.000576     -0.000054
      1.06131      6.81105      4.77172        -0.000543     -0.000109      0.000713
     -2.39831      4.17449      4.94878        -0.001243     -0.002157      0.003850
      3.20303      5.36766      0.25184         0.000028     -0.000056      0.000454
      2.43454      3.03764      6.92180        -0.000428     -0.000142     -0.000726
     -2.20473      5.20980      7.29148         0.000175      0.000265      0.000615
      2.97221      0.00577      1.01001         0.000034      0.000023     -0.000075
      2.30073      3.57056      4.57749         0.000554      0.001045     -0.000768
      3.09283      6.87863      3.24433         0.001479      0.000243      0.001398
     -0.87108      4.56545      3.45664         0.001709     -0.000132      0.000233
      0.88402      6.77211      1.61322         0.000698     -0.000257     -0.000171
      6.26739      2.88731      1.22985        -0.000514      0.000292     -0.000668
      3.73948      2.83024      0.29477         0.000001     -0.000351     -0.000382
      4.74614     -0.73402      6.36306         0.000443     -0.000245     -0.000779
     -0.08303      4.93936      6.22508        -0.000354      0.000734      0.000829
     -1.54895      1.83866      3.87019         0.000027      0.000186     -0.000023
      2.14841      0.71628      6.39616        -0.000518     -0.000975      0.000601
     -2.16900      0.14668      8.85760        -0.000276      0.000508      0.000073
     -2.26456      8.70181      0.37151        -0.000066      0.000236     -0.000607
     -1.80008      6.13402      1.06014         0.000363      0.000308      0.000006
     -1.58908     -2.45752      8.90625        -0.000220      0.000225     -0.000695
      4.80364      4.66717      2.94390        -0.000487      0.000233     -0.000659
      3.98934     -3.67361      8.07833        -0.000484     -0.000273     -0.000250
      1.98724      1.23861      4.10244        -0.000465     -0.000241     -0.000102
     -1.03290     -0.62216      4.78532         0.000063     -0.000478     -0.000354
      2.14668     -2.16461      7.09211         0.000198     -0.000259      0.000164
     -2.91463      2.62413      8.30587         0.000085      0.000194      0.000846
     -0.19555     -0.56822      7.27206         0.000102      0.000347      0.000263
      6.03306     -2.91650      5.79690         0.001421     -0.000221      0.000175
      0.53032      2.32374      5.62396        -0.000002      0.000746     -0.000274
     -2.08562      6.18012      4.21166        -0.000462     -0.000055     -0.000841
     -4.40248      4.99316      7.42154         0.001052     -0.000997     -0.000497
      3.10143      7.47515      1.02263        -0.000670      0.000371     -0.000684
      1.47299      5.21964      3.29607         0.000582      0.000221     -0.000093
      1.83693     -1.12731      5.05351        -0.003560     -0.000144      0.001284
      2.21109      2.18778      5.52778         0.000645     -0.000276      0.000717
      5.24078     -1.65305      4.83967        -0.000285      0.000714     -0.001168
      2.16393     -3.95749      7.89496        -0.000547      0.000304     -0.000524
      2.08211      3.79416     -0.02753         0.000537      0.001016     -0.001073
     -0.68563      7.72833      0.97482         0.000536     -0.000882      0.000368
      3.18159     -0.38436      8.60253         0.000490     -0.000195      0.000612
     -1.57473      1.38700      6.27717         0.000438     -0.000283     -0.000397
      4.22871      1.60698      2.63380        -0.000002      0.000194      0.000229
      0.00120      1.31896      2.07008         0.000034      0.000121     -0.000324
 -----------------------------------------------------------------------------------
    total drift:                                0.003016      0.000096      0.001787
```

Strain 5 is ε₅ = 1.5%.

```
point 1
DAV:  23    -0.608583949122E+03    0.30937E-06   -0.46567E-06  6080   0.209E-02
   1 F= -.60858395E+03 E0= -.60858395E+03  d E =-.770439E-91  mag=     3.0000
  in kB      -5.88925    -5.65931    -2.75520     0.54850     1.09283    -7.32190
  largest force 368.9 meV/Å
point 2
DAV:  11    -0.608599092169E+03   -0.44730E-06   -0.16457E-06  5416   0.141E-02
   1 F= -.60859909E+03 E0= -.60859909E+03  d E =-.458915E-61  mag=     3.0000
  in kB      -4.54348    -4.16843    -4.65074     0.19964     0.31410    -1.88505
  largest force 43.0 meV/Å
point 3
DAV:  10    -0.608598934056E+03   -0.43483E-06   -0.17236E-05  9416   0.213E-02
   1 F= -.60859893E+03 E0= -.60859893E+03  d E =-.522415E-50  mag=     3.0000
  in kB      -4.19006    -4.06817    -5.01630     0.27462     0.13725    -1.80328
  largest force 49.5 meV/Å
point 4
DAV:  10    -0.608599932625E+03   -0.90484E-06   -0.51899E-06  6392   0.158E-02
   1 F= -.60859993E+03 E0= -.60859993E+03  d E =-.582750E-43  mag=     3.0000
  in kB      -4.38268    -4.15362    -4.82173     0.27136     0.27564    -2.00724
  largest force 11.0 meV/Å
point 5
DAV:  14    -0.608599940569E+03   -0.41415E-07   -0.32642E-07  4624   0.558E-03
   1 F= -.60859994E+03 E0= -.60859994E+03  d E =-.540023E-39  mag=     3.0000
  in kB      -4.55446    -4.30044    -4.87231     0.28699     0.19190    -2.08881
  largest force 7.8 meV/Å
point 6
DAV:  14    -0.608600051762E+03   -0.53908E-07   -0.19689E-07  4608   0.441E-03
   1 F= -.60860005E+03 E0= -.60860005E+03  d E =-.309593E-38  mag=     3.0000
  in kB      -4.54104    -4.32873    -4.93017     0.27720     0.26144    -2.10619
  largest force 4.3 meV/Å
point 7
DAV:  14    -0.608600087075E+03   -0.15971E-07   -0.15969E-07  4480   0.434E-03
   1 F= -.60860009E+03 E0= -.60860009E+03  d E =-.106612E-37  mag=     3.0000
  in kB      -4.52076    -4.29262    -4.88941     0.28157     0.25657    -2.12645
  largest force 4.6 meV/Å
point 8
DAV:  14    -0.608600087680E+03   -0.20293E-07   -0.13578E-07  4336   0.415E-03
   1 F= -.60860009E+03 E0= -.60860009E+03  d E =-.187035E-37  mag=     3.0000
  in kB      -4.49644    -4.30269    -4.89640     0.28095     0.24463    -2.13173
  largest force 2.8 meV/Å
point 9
DAV:  14    -0.608600087223E+03   -0.14574E-07   -0.13640E-07  4336   0.368E-03
   1 F= -.60860009E+03 E0= -.60860009E+03  d E =-.495294E-37  mag=     3.0000
  in kB      -4.50618    -4.29258    -4.91609     0.27719     0.26589    -2.13296
  largest force 2.8 meV/Å
point 10
DAV:  14    -0.608600087237E+03    0.42055E-08   -0.13608E-08  4224   0.130E-03
   1 F= -.60860009E+03 E0= -.60860009E+03  d E =-.639895E-37  mag=     3.0000
  in kB      -4.50763    -4.29433    -4.91748     0.27703     0.26584    -2.13287
  largest force 2.5 meV/Å
```

The last point's cell, positions and forces are:

```
  volume of cell :      667.76
      direct lattice vectors                 reciprocal lattice vectors
     7.783831500  0.002066200  0.060009100     0.128047481  0.035952071  0.053753489
    -2.624571400  9.377905900 -0.020191900    -0.000439405  0.106625454  0.053324347
    -2.547093000 -4.575287100  9.127591500    -0.000842817 -0.000000491  0.109322489

 POSITION                                       TOTAL-FORCE (eV/Angst)
 -----------------------------------------------------------------------------------
     -2.03303      4.90646      3.95549         0.000899     -0.000312      0.000546
      1.45762     -1.12085      2.85655         0.000037     -0.000538     -0.000145
      3.92300      2.00482      5.34618         0.000063     -0.000182      0.000210
      1.69516      3.55728      1.90384        -0.000053     -0.000034     -0.000043
     -0.25150      3.69836      8.25646         0.000373      0.000050      0.000552
      5.80522      0.23738      1.68585        -0.000248     -0.000067      0.000265
      4.32031     -0.36727      3.93209         0.000066      0.000493     -0.000365
      1.11704      6.82058      4.83387        -0.000020     -0.000268     -0.000666
     -2.32207      4.19641      5.02599        -0.001093      0.000599     -0.000977
      3.19270      5.37032      0.29292         0.000005      0.000083     -0.000081
      2.47496      3.08462      6.94679        -0.000292      0.000225      0.000189
     -2.14256      5.32648      7.33942        -0.000245     -0.000535     -0.000308
      2.96660      0.02469      1.02326         0.000279      0.000239      0.000340
      2.32588      3.61291      4.60057         0.000016      0.000046     -0.000766
      3.13787      6.91966      3.30875        -0.000134      0.000298      0.000069
     -0.82355      4.56687      3.49878        -0.001134     -0.000831      0.000265
      0.90994      6.79368      1.65227         0.000470     -0.000028     -0.000115
      6.25105      2.88198      1.28725        -0.000053      0.000120     -0.000085
      3.71867      2.83596      0.33474        -0.000064      0.000002     -0.000044
      4.78904     -0.71711      6.39341        -0.000246      0.000051     -0.000299
     -0.02913      5.01119      6.27725         0.000973     -0.000777     -0.000026
     -1.53507      1.87408      3.85679         0.000049      0.000002     -0.000027
      2.17507      0.76539      6.42265        -0.000401      0.000385      0.000406
     -2.11370      0.22689      8.82373        -0.000324      0.000078     -0.000072
     -2.27028      8.69049      0.43827        -0.000269     -0.000020      0.000311
     -1.77951      6.13400      1.11307         0.000041      0.000367     -0.000113
     -1.54283     -2.37701      8.87198        -0.000166     -0.000154      0.000334
      4.84232      4.65635      3.08061         0.000180      0.000723     -0.000081
      4.06000     -3.64279      8.08065        -0.000067      0.000423      0.000462
      1.99174      1.28065      4.13157         0.000206     -0.000095      0.000001
     -1.00196     -0.57859      4.75027         0.000001     -0.000343      0.000045
      2.24719     -2.08009      7.10569        -0.000459     -0.000076     -0.000035
     -2.86648      2.71295      8.29557        -0.000026     -0.000037      0.000067
     -0.14553     -0.50895      7.24524         0.000007     -0.000345     -0.000433
      3.46800      6.49209      5.78978        -0.000799     -0.000221     -0.000203
      0.55443      2.38200      5.66406         0.000150     -0.000538     -0.000307
     -2.02863      6.18996      4.25002         0.000576      0.000562      0.000143
     -4.33190      5.02286      7.42839         0.000228      0.000039      0.000026
      3.15289      7.48468      1.08633        -0.000064     -0.000055      0.000315
      1.51019      5.25939      3.31873         0.000410      0.000092      0.000009
      1.92367     -1.07554      5.05202         0.002241      0.000202      0.001162
      2.23399      2.23502      5.55355        -0.000192     -0.000053     -0.000159
      5.28391     -1.62721      4.86199         0.000251      0.000259      0.000089
      2.23026     -3.88607      7.89808        -0.000095     -0.000187     -0.000802
     -0.48257     -0.77386      9.12967        -0.000527     -0.000201      0.000176
     -0.67463      7.73631      1.02922        -0.000151     -0.000082      0.000112
      3.22848     -0.30083      8.62104        -0.000173      0.000476      0.000145
     -1.55341      1.41633      6.25182         0.000196      0.000039     -0.000038
      4.24361      1.62524      2.66332        -0.000293     -0.000051      0.000004
      0.01084      1.32435      2.07421        -0.000131      0.000178     -0.000054
 -----------------------------------------------------------------------------------
    total drift:                               -0.001941      0.012091      0.005807
```

Strain 5 reversed is ε₅ = −1.5%.

```
point 1
DAV:  22    -0.608584563292E+03    0.10086E-05   -0.39700E-06  6000   0.176E-02
   1 F= -.60858456E+03 E0= -.60858456E+03  d E =-.595486-133  mag=     3.0000
  in kB      -2.78964    -3.17723    -5.98344    -0.55876    -1.04094     7.29754
  largest force 383.9 meV/Å
point 2
DAV:  11    -0.608599698444E+03   -0.96595E-06   -0.19729E-06  5536   0.135E-02
   1 F= -.60859970E+03 E0= -.60859970E+03  d E =-.373387E-72  mag=     3.0000
  in kB      -4.19377    -4.66558    -4.07591    -0.23840    -0.24766     1.78748
  largest force 46.6 meV/Å
point 3
DAV:  11    -0.608598926250E+03   -0.15368E-05   -0.12825E-05  9056   0.211E-02
   1 F= -.60859893E+03 E0= -.60859893E+03  d E =-.291267E-50  mag=     3.0000
  in kB      -4.40663    -4.46197    -2.93202    -0.21479    -0.01701     1.61378
  largest force 49.3 meV/Å
point 4
DAV:  10    -0.608600909790E+03   -0.35348E-06   -0.21413E-05 10456   0.251E-02
   1 F= -.60860091E+03 E0= -.60860091E+03  d E =-.300778E-44  mag=     3.0000
  in kB      -4.22798    -4.40456    -3.55162    -0.18934    -0.23833     1.99876
  largest force 17.4 meV/Å
point 5
DAV:  14    -0.608600975513E+03   -0.11860E-08   -0.25890E-07  4600   0.501E-03
   1 F= -.60860098E+03 E0= -.60860098E+03  d E =-.121407E-42  mag=     3.0000
  in kB      -4.27110    -4.45362    -3.65268    -0.19224    -0.20301     1.96107
  largest force 5.3 meV/Å
point 6
DAV:  14    -0.608601013481E+03   -0.20627E-07   -0.17470E-07  4608   0.404E-03
   1 F= -.60860101E+03 E0= -.60860101E+03  d E =-.257556E-41  mag=     3.0000
  in kB      -4.33597    -4.54117    -3.69061    -0.22493    -0.17716     1.96831
  largest force 5.8 meV/Å
point 7
DAV:  14    -0.608601027407E+03   -0.15272E-07   -0.15318E-07  4440   0.412E-03
   1 F= -.60860103E+03 E0= -.60860103E+03  d E =-.590084E-40  mag=     3.0000
  in kB      -4.34255    -4.48503    -3.66225    -0.19980    -0.20064     2.01874
  largest force 5.3 meV/Å
point 8
DAV:  14    -0.608601035364E+03   -0.19347E-07   -0.14622E-07  4512   0.393E-03
   1 F= -.60860104E+03 E0= -.60860104E+03  d E =-.477452E-38  mag=     3.0000
  in kB      -4.34942    -4.52104    -3.68079    -0.21196    -0.20394     2.00207
  largest force 2.9 meV/Å
point 9
DAV:  14    -0.608601041588E+03   -0.10092E-07   -0.12086E-07  4480   0.354E-03
   1 F= -.60860104E+03 E0= -.60860104E+03  d E =-.443700E-36  mag=     3.0000
  in kB      -4.32856    -4.50445    -3.63384    -0.20581    -0.22374     1.99620
  largest force 4.0 meV/Å
point 10
DAV:  14    -0.608601041601E+03   -0.90949E-09   -0.13536E-08  4224   0.118E-03
   1 F= -.60860104E+03 E0= -.60860104E+03  d E =-.187027E-32  mag=     3.0000
  in kB      -4.32825    -4.50449    -3.63364    -0.20621    -0.22347     1.99597
  largest force 3.0 meV/Å
```

The last point's cell, positions and forces are:

```
  volume of cell :      667.76
      direct lattice vectors                 reciprocal lattice vectors
     7.783807100  0.002066200 -0.056748100     0.128868233  0.035952071  0.055680357
    -2.624563800  9.377905900  0.019176700     0.000360455  0.106625453  0.053323755
    -2.684301200 -4.575287100  9.166826900     0.000797017 -0.000000492  0.109322145

 POSITION                                       TOTAL-FORCE (eV/Angst)
 -----------------------------------------------------------------------------------
     -2.11014      4.90898      3.96913        -0.000489      0.000423     -0.001520
      1.42300     -1.12873      2.83201        -0.000402      0.000275      0.000311
      3.84847      1.98707      5.31533         0.000188     -0.000581      0.000302
      1.70736      3.54972      1.88710        -0.000180      0.000157      0.000327
     -0.36688      3.68667      8.25475         0.000201     -0.000072     -0.000571
      5.74840      0.25116      1.58577         0.000036      0.000050     -0.000590
      4.24956     -0.38141      3.84382        -0.000471      0.000026     -0.001556
      1.05244      6.81184      4.82508        -0.000128     -0.000189      0.000185
     -2.42254      4.18373      5.02249         0.000697     -0.001540      0.002463
      3.19757      5.37729      0.26776        -0.000170      0.000000     -0.000093
      2.38392      3.05442      6.91676         0.000287     -0.000297     -0.000715
     -2.25622      5.30622      7.34487         0.000567      0.000183      0.000402
      2.92459      0.03433      0.97284         0.000263     -0.000109      0.000072
      2.27994      3.63008      4.58192         0.000317      0.000407      0.000253
      3.07971      6.90744      3.29854         0.000066     -0.000260     -0.000648
     -0.89174      4.57608      3.53330         0.000437      0.000086     -0.001636
      0.89960      6.80408      1.64888         0.000157     -0.000156     -0.000048
      6.25636      2.91279      1.18526         0.000110      0.000328     -0.000305
      3.73777      2.83748      0.27807         0.000004      0.000192     -0.000106
      4.70486     -0.69480      6.31250         0.000205      0.000908     -0.000277
     -0.14049      5.00767      6.28086        -0.000678      0.000627      0.000079
     -1.59124      1.86596      3.87640        -0.000203      0.000088      0.000502
      2.06370      0.74996      6.34609        -0.000284     -0.000249      0.000254
     -2.24184      0.22928      8.86810         0.000061      0.000318     -0.000267
     -2.30719      8.67526      0.47372         0.000453     -0.000164     -0.000249
     -1.77753      6.12002      1.14691        -0.000296     -0.000193      0.000021
     -1.66270     -2.38097      8.90329        -0.000075      0.000097      0.000094
      4.78432      4.67153      2.95572        -0.001820     -0.000192      0.000058
      3.94359     -3.64632      8.04391         0.000085     -0.000051     -0.000357
      1.93281      1.30720      4.06330         0.000186     -0.000162      0.000013
     -1.07661     -0.56971      4.79072         0.000194      0.000174     -0.000092
      2.12866     -2.09004      7.07015        -0.000006     -0.000151      0.000508
     -3.00619      2.71671      8.35607         0.000165     -0.000025     -0.000091
     -0.25539     -0.50013      7.27385         0.000179      0.000285     -0.000582
      6.02647     -2.86338      5.76608         0.000365     -0.000179      0.000554
      0.47968      2.39774      5.59177         0.000075      0.000256      0.000035
     -2.11332      6.18866      4.28237         0.000679      0.000652      0.000354
     -4.45114      5.01122      7.50999        -0.000520     -0.000103      0.000249
      3.12234      7.48254      1.07650         0.000590     -0.000430      0.000063
      1.44710      5.25544      3.29601         0.000205      0.000326     -0.000241
      1.86356     -1.10448      5.01295        -0.000666     -0.001476      0.001085
      2.15898      2.23461      5.50390         0.000242     -0.000180      0.000158
      5.21392     -1.62339      4.80037        -0.000886      0.000304      0.000240
      2.11338     -3.89281      7.86297        -0.000560      0.000076      0.000715
      2.07669      3.80180     -0.01390        -0.000196      0.000948      0.000135
     -0.69694      7.73588      1.04446         0.000775     -0.000201      0.000598
      3.10358     -0.27811      8.56245        -0.000264     -0.000104      0.000162
     -1.60915      1.43294      6.27638         0.000153     -0.000449     -0.000095
      4.18447      1.62150      2.59970         0.000196      0.000317     -0.000025
     -0.03529      1.32890      2.06333         0.000157      0.000010     -0.000128
 -----------------------------------------------------------------------------------
    total drift:                                0.000601     -0.005347      0.006576
```

Strain 6 is ε₆ = 1.5%.

```
point 1
DAV:  22    -0.608575586405E+03    0.18638E-05   -0.55045E-06  6376   0.189E-02
   1 F= -.60857559E+03 E0= -.60857559E+03  d E =-.253153E-99  mag=     3.0000
  in kB      -3.23653    -6.70760    -3.50713   -10.33860    -1.31666     0.59208
  largest force 300.1 meV/Å
point 2
DAV:  11    -0.608600965094E+03    0.10993E-06   -0.18929E-06  5392   0.119E-02
   1 F= -.60860097E+03 E0= -.60860097E+03  d E =-.543986E-76  mag=     3.0000
  in kB      -4.91758    -3.80576    -3.96090    -1.59617    -0.39823     0.32108
  largest force 27.5 meV/Å
point 3
DAV:  10    -0.608600561537E+03    0.50335E-06   -0.22026E-05  9768   0.232E-02
   1 F= -.60860056E+03 E0= -.60860056E+03  d E =-.855162E-71  mag=     3.0000
  in kB      -4.61254    -4.27930    -4.24325    -1.49439    -0.15806     0.17788
  largest force 27.6 meV/Å
point 4
DAV:  10    -0.608602022155E+03   -0.75850E-06   -0.70458E-06  7120   0.146E-02
   1 F= -.60860202E+03 E0= -.60860202E+03  d E =-.411468E-60  mag=     3.0000
  in kB      -4.85838    -4.09639    -3.97523    -1.74376    -0.35280     0.24530
  largest force 11.9 meV/Å
point 5
DAV:  14    -0.608602080696E+03   -0.30319E-07   -0.28731E-07  4688   0.552E-03
   1 F= -.60860208E+03 E0= -.60860208E+03  d E =-.106602E-49  mag=     3.0000
  in kB      -4.99359    -4.30723    -4.01747    -1.85474    -0.28963     0.25774
  largest force 6.9 meV/Å
point 6
DAV:  14    -0.608602160622E+03   -0.27278E-07   -0.16481E-07  4608   0.413E-03
   1 F= -.60860216E+03 E0= -.60860216E+03  d E =-.644616E-45  mag=     3.0000
  in kB      -4.92649    -4.31712    -4.13043    -1.84867    -0.29340     0.25911
  largest force 4.1 meV/Å
point 7
DAV:  14    -0.608602163772E+03   -0.14610E-07   -0.17041E-07  4584   0.412E-03
   1 F= -.60860216E+03 E0= -.60860216E+03  d E =-.950592E-42  mag=     3.0000
  in kB      -4.97705    -4.26912    -4.08772    -1.82250    -0.32414     0.25654
  largest force 4.4 meV/Å
point 8
DAV:  14    -0.608602184871E+03   -0.33011E-07   -0.19695E-07  4544   0.441E-03
   1 F= -.60860218E+03 E0= -.60860218E+03  d E =-.249320E-40  mag=     3.0000
  in kB      -4.94860    -4.24395    -4.06859    -1.83556    -0.28473     0.26040
  largest force 4.0 meV/Å
point 9
DAV:  14    -0.608602185997E+03   -0.91968E-08   -0.15116E-07  4440   0.404E-03
   1 F= -.60860219E+03 E0= -.60860219E+03  d E =-.652623E-40  mag=     3.0000
  in kB      -4.93855    -4.30534    -4.12755    -1.84497    -0.29113     0.25803
  largest force 2.8 meV/Å
point 10
DAV:  14    -0.608602185948E+03    0.18917E-09   -0.15365E-08  4224   0.137E-03
   1 F= -.60860219E+03 E0= -.60860219E+03  d E =-.144168E-39  mag=     3.0000
  in kB      -4.93982    -4.30689    -4.12858    -1.84509    -0.29141     0.25753
  largest force 1.6 meV/Å
```

The last point's cell, positions and forces are:

```
  volume of cell :      667.76
      direct lattice vectors                 reciprocal lattice vectors
     7.783834800  0.060444800  0.001630500     0.128188202  0.034990660  0.054713846
    -2.554233300  9.358221600 -0.000507600    -0.000839210  0.106631748  0.053321052
    -2.650011800 -4.594904800  9.147209200    -0.000022896 -0.000000320  0.109316168

 POSITION                                       TOTAL-FORCE (eV/Angst)
 -----------------------------------------------------------------------------------
     -2.02261      4.88425      3.97203        -0.000192      0.000112      0.000125
      1.43283     -1.13267      2.84583         0.000485      0.000310     -0.000369
      3.88645      2.01908      5.33167        -0.000270      0.000112     -0.000810
      1.71907      3.56998      1.89261        -0.000191      0.000233     -0.000223
     -0.26111      3.70061      8.25251         0.000254      0.000561      0.000260
      5.78605      0.29175      1.63348         0.000214     -0.000351      0.000460
      4.28680     -0.33862      3.88263        -0.000264     -0.000468     -0.001197
      1.13888      6.83904      4.82989        -0.000041      0.000272      0.000120
     -2.33345      4.16835      5.03374        -0.000212      0.000818     -0.000224
      3.22889      5.38350      0.27788         0.000129     -0.000042      0.000070
      2.43337      3.08249      6.93650         0.000672      0.000027     -0.000385
     -2.14734      5.33146      7.34412         0.000273      0.000667     -0.000258
      2.94497      0.04762      1.01067        -0.000239      0.000050      0.000283
      2.29939      3.63833      4.59626         0.000122      0.000516      0.000214
      3.16360      6.92516      3.30343         0.000239     -0.001353      0.000327
     -0.80925      4.53930      3.53083        -0.000173      0.000334      0.001047
      0.97170      6.79637      1.63998         0.000243      0.000268      0.000244
      6.26386      2.94845      1.24164        -0.000072      0.000141     -0.000153
      3.74682      2.84933      0.30721        -0.000333      0.000502      0.000738
      4.74338     -0.66975      6.35343        -0.000550      0.000606     -0.000629
     -0.03492      5.02134      6.27589         0.001391     -0.000096      0.000695
     -1.55791      1.84582      3.86725        -0.000110      0.000099     -0.000463
      2.12075      0.77156      6.38483         0.000287     -0.000267     -0.000314
     -2.18899      0.22522      8.83778        -0.000699      0.000078     -0.000901
     -2.21981      8.68351      0.45282         0.000329     -0.000913     -0.000059
     -1.71968      6.12898      1.10852         0.000397      0.000971      0.000147
     -1.62593     -2.37616      8.88578         0.000494      0.000593     -0.000043
      4.86489      4.70570      3.02419         0.000689     -0.000884     -0.000005
      3.98634     -3.61337      8.05683        -0.000185     -0.000079      0.000702
      1.96246      1.31052      4.09957        -0.000125      0.000267     -0.000327
     -1.04256     -0.60679      4.77250        -0.000318     -0.000378     -0.000094
      2.17534     -2.05446      7.08977         0.000383      0.000481      0.000207
     -2.89999      2.73296      8.31204        -0.000602     -0.000237      0.000698
     -0.20523     -0.51273      7.25793         0.000473     -0.000513     -0.000595
      3.48672      6.51050      5.78666         0.000014      0.000435      0.000910
      0.51576      2.39988      5.63470        -0.000276      0.000494      0.000569
     -2.01346      6.16567      4.27612        -0.000418     -0.000839      0.000110
     -4.33576      4.96090      7.46302        -0.000331     -0.000919     -0.000895
      3.19769      7.50352      1.08107         0.000267     -0.000263      0.000454
      1.51795      5.27752      3.30646        -0.000206     -0.000328      0.000027
      1.85481     -1.07671      5.03995        -0.000058     -0.000607     -0.000021
      2.19476      2.25091      5.53191         0.000404      0.000064      0.000026
      5.23872     -1.59204      4.83154        -0.000133     -0.000352     -0.000334
      2.15529     -3.86300      7.87942        -0.000223      0.000424     -0.000570
     -0.55759     -0.77814      9.13969        -0.000123     -0.000668     -0.000365
     -0.61926      7.73563      1.03190         0.000278      0.000454     -0.000306
      3.15636     -0.26994      8.58734        -0.000621      0.000536      0.000613
     -1.58056      1.40282      6.26121        -0.000429     -0.001008     -0.000004
      4.21704      1.65744      2.63480        -0.000158      0.000003      0.000276
     -0.00391      1.32818      2.06549        -0.000483      0.000138      0.000222
 -----------------------------------------------------------------------------------
    total drift:                               -0.000701     -0.002050     -0.001029
```

Strain 6 reversed is ε₆ = −1.5%.

```
point 1
DAV:  23    -0.608574796933E+03    0.14987E-05   -0.46269E-06  6000   0.214E-02
   1 F= -.60857480E+03 E0= -.60857480E+03  d E =-.185732-105  mag=     3.0000
  in kB      -5.21056    -1.82167    -5.36092    10.44600     1.30571    -0.51405
  largest force 308.1 meV/Å
point 2
DAV:  11    -0.608600801237E+03   -0.44381E-06   -0.18722E-06  5368   0.113E-02
   1 F= -.60860080E+03 E0= -.60860080E+03  d E =-.690749E-58  mag=     3.0000
  in kB      -3.48646    -4.42146    -4.50761     1.67420     0.41587    -0.19679
  largest force 35.1 meV/Å
point 3
DAV:  11    -0.608600272193E+03   -0.34457E-06   -0.67525E-06  7136   0.163E-02
   1 F= -.60860027E+03 E0= -.60860027E+03  d E =-.179945E-44  mag=     3.0000
  in kB      -3.62540    -4.52064    -4.37141     1.44906     0.02641    -0.35998
  largest force 31.6 meV/Å
point 4
DAV:  10    -0.608601795594E+03   -0.95168E-06   -0.95281E-06  7976   0.157E-02
   1 F= -.60860180E+03 E0= -.60860180E+03  d E =-.313573E-37  mag=     3.0000
  in kB      -3.76336    -4.51223    -4.39317     1.75724     0.31388    -0.30986
  largest force 13.9 meV/Å
point 5
DAV:  14    -0.608601477823E+03   -0.38330E-07   -0.44964E-07  4768   0.731E-03
   1 F= -.60860148E+03 E0= -.60860148E+03  d E =-.636784E-34  mag=     3.0000
  in kB      -4.01820    -4.49364    -4.40863     1.85456     0.08272    -0.27531
  largest force 12.5 meV/Å
point 6
DAV:  14    -0.608601864281E+03   -0.99681E-09   -0.50842E-07  4624   0.760E-03
   1 F= -.60860186E+03 E0= -.60860186E+03  d E =-.106507E-31  mag=     3.0000
  in kB      -3.89051    -4.56105    -4.50267     1.81172     0.25180    -0.29030
  largest force 3.0 meV/Å
point 7
DAV:  14    -0.608601832075E+03   -0.37246E-07   -0.28682E-07  4608   0.601E-03
   1 F= -.60860183E+03 E0= -.60860183E+03  d E =-.127855E-29  mag=     3.0000
  in kB      -3.97121    -4.57640    -4.51757     1.83728     0.17592    -0.30029
  largest force 5.4 meV/Å
point 8
DAV:  14    -0.608601868554E+03   -0.17048E-07   -0.15893E-07  4560   0.427E-03
   1 F= -.60860187E+03 E0= -.60860187E+03  d E =-.929911E-29  mag=     3.0000
  in kB      -3.90305    -4.53325    -4.51021     1.82381     0.23175    -0.28632
  largest force 3.0 meV/Å
point 9
DAV:  14    -0.608601870004E+03   -0.17928E-07   -0.15685E-07  4248   0.377E-03
   1 F= -.60860187E+03 E0= -.60860187E+03  d E =-.247349E-28  mag=     3.0000
  in kB      -3.91612    -4.58623    -4.52782     1.80939     0.22012    -0.30770
  largest force 2.5 meV/Å
point 10
DAV:  14    -0.608601870027E+03   -0.22847E-08   -0.15840E-08  4224   0.142E-03
   1 F= -.60860187E+03 E0= -.60860187E+03  d E =-.273276E-28  mag=     3.0000
  in kB      -3.91386    -4.58432    -4.52599     1.80956     0.22012    -0.30743
  largest force 1.4 meV/Å
```

The last point's cell, positions and forces are:

```
  volume of cell :      667.76
      direct lattice vectors                 reciprocal lattice vectors
     7.783803800 -0.056312400  0.001630500     0.128727513  0.036917527  0.054713845
    -2.694901900  9.397590200 -0.000507600     0.000760260  0.106631154  0.053321051
    -2.581382400 -4.555669400  9.147209200    -0.000022904 -0.000000663  0.109316168

 POSITION                                       TOTAL-FORCE (eV/Angst)
 -----------------------------------------------------------------------------------
     -2.12352      4.93450      3.95176        -0.000025      0.000251     -0.000126
      1.44875     -1.11601      2.84124        -0.000402     -0.000190      0.000272
      3.88675      1.96854      5.33687         0.000161     -0.000231     -0.000439
      1.68895      3.53646      1.90050        -0.000179     -0.000172     -0.000325
     -0.35844      3.68372      8.25301        -0.000236     -0.000258     -0.000165
      5.76948      0.19712      1.63838         0.000370     -0.000556      0.000434
      4.28372     -0.40717      3.89297        -0.000302      0.000091     -0.000140
      1.02899      6.79607      4.82664         0.000155     -0.000106      0.000162
     -2.41346      4.21400      5.01347         0.000616     -0.000158      0.001235
      3.16467      5.36196      0.27895        -0.000093     -0.000627      0.000425
      2.42581      3.05595      6.93025         0.000483      0.000004     -0.000441
     -2.25322      5.30282      7.33940         0.000420      0.000606      0.000189
      2.95272      0.00816      0.98661        -0.000231     -0.000465      0.000261
      2.31151      3.60101      4.58843        -0.000187     -0.000111     -0.000141
      3.05138      6.90527      3.30009         0.000638     -0.000022      0.000614
     -0.90970      4.60681      3.49842         0.000544     -0.000078     -0.000205
      0.83540      6.79708      1.66086        -0.000063     -0.000270      0.000186
      6.24168      2.84466      1.23552        -0.000337     -0.000276     -0.000229
      3.71042      2.82096      0.30445        -0.000165     -0.000173     -0.000023
      4.75118     -0.74242      6.35234         0.000135      0.000550     -0.000344
     -0.13803      4.99859      6.27755        -0.000429      0.000290     -0.000098
     -1.56817      1.89508      3.86971        -0.000046      0.000427     -0.000254
      2.11621      0.74252      6.39002         0.000498      0.000407     -0.000024
     -2.16441      0.23118      8.85620        -0.000208      0.000336     -0.000205
     -2.35401      8.68854      0.45811         0.000154     -0.000239      0.000000
     -1.84288      6.12902      1.14729        -0.000490     -0.000099      0.000075
     -1.58094     -2.38228      8.89472        -0.000385      0.000004     -0.000143
      4.75747      4.62669      3.01195        -0.000935     -0.000527     -0.000001
      4.01664     -3.67459      8.06091         0.000192     -0.000481     -0.000039
      1.96521      1.27331      4.09977        -0.000305     -0.000248      0.000245
     -1.03540     -0.54180      4.76819        -0.000229     -0.000124      0.000377
      2.19870     -2.11605      7.08411         0.000216      0.000083     -0.000156
     -2.97259      2.69491      8.33939         0.000345      0.000373      0.000355
     -0.19904     -0.50036      7.26130         0.000216      0.000194      0.000034
      6.07566     -2.90370      5.78429         0.000515      0.000666     -0.000140
      0.51980      2.37912      5.62073         0.000266      0.000091      0.000659
     -2.13036      6.21596      4.25675         0.000298      0.000471     -0.000308
     -4.44710      5.07451      7.47277        -0.000411     -0.000154     -0.000235
      3.07375      7.46406      1.07339        -0.000280     -0.000321      0.000284
      1.44294      5.23107      3.31549         0.000411      0.000077      0.000126
      1.93102     -1.09948      5.02477        -0.000465      0.000450     -0.000603
      2.19988      2.21618      5.52951        -0.000049     -0.000137      0.000072
      5.25844     -1.65733      4.82876         0.000148      0.000442      0.000123
      2.18770     -3.91487      7.87777        -0.000238      0.000218     -0.000012
     -0.53135     -0.77077      9.14398         0.000015      0.000261     -0.000995
     -0.75187      7.73690      1.04079        -0.000144      0.000129      0.000115
      3.17948     -0.31044      8.59795        -0.000006     -0.000194      0.000184
     -1.58165      1.44693      6.27111         0.000257     -0.000170     -0.000165
      4.21357      1.59097      2.62824        -0.000087      0.000005     -0.000220
     -0.01970      1.32486      2.07814        -0.000126     -0.000038     -0.000253
 -----------------------------------------------------------------------------------
    total drift:                                0.001209     -0.003211     -0.000303
```

### From the stresses to their changes

With a finite basis, VASP's normal stresses carry an offset, which its energies don't, and which falls as one over the volume. It can be read from any strain that changes the volume, provided that both its cells settled and stayed in the same state. Between the two signs, Simpson's rule gives the work per volume as (σ₊ + 4σ₀ + σ₋)·ε/3, and the excess of that over the rise in energy per volume, divided by the change in relative volume, is the offset.

| strain | work (MPa) | rise in energy (MPa) | change in relative volume | offset (GPa) |
| --- | --- | --- | --- | --- |
| 1 | 8.70 | -0.28 | 0.020 | 0.449 |
| 2 | 8.76 | -0.17 | 0.020 | 0.446 |
| 3 | 8.71 | -0.54 | 0.020 | 0.463 |

Their median, 0.449 GPa, times the unstrained volume over the cell's own, is taken off every normal stress from here on. The values span 0.016 GPa. That leaves the unstrained cell with a stress of -0.010 -0.008 -0.009 -0.001 -0.001 -0.002 GPa.

Strain 1. Less the offset, the relaxed stress is 0.512 0.219 0.242 0.003 0.012 0.032 GPa, and the opposite strain's -0.557 -0.270 -0.288 0.010 0.001 -0.037. Half their difference is 0.534 0.245 0.265 -0.004 0.006 0.035 GPa. From the first points, with the atoms clamped, it is 2.104 0.721 0.519 -0.042 0.105 -0.067 GPa. The atoms relaxed away from where the strain put them. Taking half the difference between the two signs, the root mean square and the largest shift of each element are, in mÅ: C 15.9 and 15.9; F 24.3 and 45.4; Na 47.2 and 75.0; Si 13.2 and 13.2; Mn 3.8 and 3.8; Se 7.4 and 7.4; Pt 8.0 and 8.4; Pb 10.7 and 11.3.

Strain 2. Less the offset, the relaxed stress is 0.220 0.470 0.262 0.018 -0.001 -0.004 GPa, and the opposite strain's -0.262 -0.506 -0.301 -0.027 0.012 0.008. Half their difference is 0.241 0.488 0.281 0.023 -0.006 -0.006 GPa. From the first points, with the atoms clamped, it is 0.713 1.915 0.613 -0.031 0.085 0.163 GPa. The atoms relaxed away from where the strain put them. Taking half the difference between the two signs, the root mean square and the largest shift of each element are, in mÅ: C 19.5 and 19.5; F 24.7 and 46.2; Na 16.1 and 17.7; Si 3.8 and 3.8; Mn 6.0 and 6.0; Se 14.3 and 14.3; Pt 13.6 and 19.0; Pb 25.3 and 28.5.

Strain 3. Less the offset, the relaxed stress is 0.256 0.264 0.492 -0.039 0.044 -0.013 GPa, and the opposite strain's -0.281 -0.297 -0.535 0.029 -0.037 0.007. Half their difference is 0.269 0.281 0.514 -0.034 0.041 -0.010 GPa. From the first points, with the atoms clamped, it is 0.512 0.614 2.124 0.021 -0.107 -0.063 GPa. The atoms relaxed away from where the strain put them. Taking half the difference between the two signs, the root mean square and the largest shift of each element are, in mÅ: C 17.1 and 17.1; F 27.4 and 64.7; Na 24.1 and 31.7; Si 13.2 and 13.2; Mn 10.9 and 10.9; Se 11.5 and 11.5; Pt 8.4 and 10.0; Pb 18.4 and 32.1.

Strain 4. Less the offset, the relaxed stress is -0.021 0.017 -0.077 0.252 -0.023 0.024 GPa, and the opposite strain's -0.004 -0.046 0.046 -0.238 0.026 -0.023. Half their difference is -0.009 0.032 -0.061 0.245 -0.024 0.024 GPa. From the first points, with the atoms clamped, it is -0.063 -0.047 0.032 0.919 -0.106 0.131 GPa. The atoms relaxed away from where the strain put them. Taking half the difference between the two signs, the root mean square and the largest shift of each element are, in mÅ: C 35.2 and 35.2; F 29.1 and 52.5; Na 37.1 and 51.8; Si 19.0 and 19.0; Mn 11.2 and 11.2; Se 17.4 and 17.4; Pt 11.1 and 14.7; Pb 25.1 and 35.2.

Strain 5. Less the offset, the relaxed stress is 0.002 -0.020 0.043 -0.027 0.213 -0.028 GPa, and the opposite strain's -0.016 0.001 -0.086 0.022 -0.200 0.021. Half their difference is 0.009 -0.011 0.064 -0.024 0.206 -0.024 GPa. From the first points, with the atoms clamped, it is 0.155 0.124 -0.161 -0.107 0.731 -0.055 GPa. The atoms relaxed away from where the strain put them. Taking half the difference between the two signs, the root mean square and the largest shift of each element are, in mÅ: C 12.5 and 12.5; F 16.7 and 33.6; Na 14.6 and 20.0; Si 9.3 and 9.3; Mn 8.9 and 8.9; Se 3.7 and 3.7; Pt 7.4 and 9.7; Pb 14.1 and 20.9.

Strain 6. Less the offset, the relaxed stress is 0.045 -0.018 -0.036 0.029 -0.026 0.185 GPa, and the opposite strain's -0.058 0.009 0.003 -0.022 0.031 -0.181. Half their difference is 0.051 -0.014 -0.020 0.026 -0.028 0.183 GPa. From the first points, with the atoms clamped, it is -0.099 0.244 -0.093 0.131 -0.055 1.039 GPa. The atoms relaxed away from where the strain put them. Taking half the difference between the two signs, the root mean square and the largest shift of each element are, in mÅ: C 19.5 and 19.5; F 20.0 and 46.1; Na 23.0 and 31.1; Si 19.4 and 19.4; Mn 7.3 and 7.3; Se 16.2 and 16.2; Pt 9.1 and 10.4; Pb 11.5 and 15.2.

### Checks

The energies give a second estimate of each strain's stiffness, ε·Cε/|ε|², which owes nothing to the stresses. It can be much noisier, since the number of plane waves changes in steps with the cell, and so is only a check against gross errors. The sag is the work done on a cell, by the trapezoid rule, less its rise in energy, as a mean over the two signs. It is near zero if the response is linear, and large if the atoms or electrons fell into another state.

| strain | stiffness from the stresses (GPa) | from the energies (GPa) | mean sag (meV/atom) | largest shift of an atom (mÅ) | largest stress that the fit misses (GPa) |
| --- | --- | --- | --- | --- | --- |
| 1 | 53.4 | 51.5 | 0.008 | 90.9 | 0.002 |
| 2 | 48.8 | 48.2 | 0.003 | 47.8 | 0.002 |
| 3 | 51.4 | 53.7 | -0.010 | 68.4 | 0.005 |
| 4 | 16.3 | 17.4 | -0.010 | 75.5 | 0.003 |
| 5 | 13.8 | 15.3 | -0.015 | 34.6 | 0.002 |
| 6 | 12.2 | 12.2 | 0.000 | 49.2 | 0.002 |

To test the k-mesh, strain 1's relaxed cells were calculated again on a 4×3×3 mesh, without relaxing further. Less the offset, the stress came out, in GPa, as:

```
strain 1          0.5122 0.2198 0.2428 0.0031 0.0115 0.0325
strain 1 reversed -0.5579 -0.2717 -0.2882 0.0107 0.0006 -0.0370
```

Divided by the strain's smallest component, 1%, the change in half their difference moves a constant by at most 0.09 GPa.

To test the strain's size, strain 6 was repeated at half of it.

For ε₆ = 0.75%, the points were:

```
point 1
DAV:  22    -0.608600007094E+03    0.15928E-05   -0.42272E-06  6048   0.182E-02
   1 F= -.60860001E+03 E0= -.60860001E+03  d E =-.416662-108  mag=     3.0000
  in kB      -3.93138    -5.67171    -4.01907    -5.16609    -0.64432     0.29392
  largest force 148.0 meV/Å
point 2
DAV:  10    -0.608606433214E+03    0.21746E-06   -0.60827E-06  6064   0.176E-02
   1 F= -.60860643E+03 E0= -.60860643E+03  d E =-.961975E-90  mag=     3.0000
  in kB      -4.66377    -4.24074    -4.21120    -0.81940    -0.20844     0.12383
  largest force 10.5 meV/Å
point 3
DAV:   8    -0.608606515453E+03    0.19337E-06   -0.20136E-06  5488   0.133E-02
   1 F= -.60860652E+03 E0= -.60860652E+03  d E =-.105788E-78  mag=     3.0000
  in kB      -4.68496    -4.35942    -4.30922    -0.70660    -0.07341     0.14490
  largest force 8.0 meV/Å
point 4
DAV:  10    -0.608605450069E+03   -0.37478E-07   -0.64779E-06  7312   0.166E-02
   1 F= -.60860545E+03 E0= -.60860545E+03  d E =-.146606E-67  mag=     3.0000
  in kB      -4.75953    -4.44035    -4.27814    -0.86612     0.09394     0.22533
  largest force 33.8 meV/Å
point 5
DAV:  14    -0.608606539408E+03   -0.36489E-07   -0.39787E-07  4832   0.667E-03
   1 F= -.60860654E+03 E0= -.60860654E+03  d E =-.268392E-59  mag=     3.0000
  in kB      -4.67102    -4.35529    -4.19917    -0.87988    -0.09301     0.15951
  largest force 8.3 meV/Å
point 6
DAV:  14    -0.608606157288E+03   -0.71188E-07   -0.30567E-07  4608   0.581E-03
   1 F= -.60860616E+03 E0= -.60860616E+03  d E =-.150820E-55  mag=     3.0000
  in kB      -4.80007    -4.54721    -4.11572    -1.29049    -0.10743     0.14851
  largest force 15.3 meV/Å
point 7
DAV:  14    -0.608606574461E+03   -0.73662E-07   -0.30184E-07  4640   0.599E-03
   1 F= -.60860657E+03 E0= -.60860657E+03  d E =-.101742E-52  mag=     3.0000
  in kB      -4.69769    -4.39388    -4.19374    -0.97824    -0.08093     0.14618
  largest force 5.0 meV/Å
point 8
DAV:  14    -0.608606587397E+03   -0.64829E-08   -0.14262E-07  4544   0.387E-03
   1 F= -.60860659E+03 E0= -.60860659E+03  d E =-.386246E-51  mag=     3.0000
  in kB      -4.68893    -4.39449    -4.19690    -0.95508    -0.07886     0.14057
  largest force 3.4 meV/Å
point 9
DAV:  14    -0.608606606032E+03   -0.12522E-07   -0.12589E-07  4464   0.352E-03
   1 F= -.60860661E+03 E0= -.60860661E+03  d E =-.799612E-50  mag=     3.0000
  in kB      -4.68701    -4.39176    -4.24679    -0.89030    -0.07272     0.11964
  largest force 3.5 meV/Å
point 10
DAV:  14    -0.608606606034E+03    0.30195E-08   -0.13855E-08  4224   0.113E-03
   1 F= -.60860661E+03 E0= -.60860661E+03  d E =-.189137E-48  mag=     3.0000
  in kB      -4.68910    -4.39344    -4.24818    -0.89014    -0.07291     0.11963
  largest force 3.0 meV/Å
```

For ε₆ = −0.75%, the points were:

```
point 1
DAV:  23    -0.608599688084E+03    0.10125E-05   -0.50215E-06  6040   0.226E-02
   1 F= -.60859969E+03 E0= -.60859969E+03  d E =-.370704-116  mag=     3.0000
  in kB      -4.90197    -3.22786    -4.93341     5.21594     0.66470    -0.26426
  largest force 151.7 meV/Å
point 2
DAV:  14    -0.608606161565E+03   -0.59445E-08   -0.66838E-08  4608   0.266E-03
   1 F= -.60860616E+03 E0= -.60860616E+03  d E =-.415803E-63  mag=     3.0000
  in kB      -3.99278    -4.50122    -4.50349     0.86530     0.23521    -0.10678
  largest force 14.1 meV/Å
point 3
DAV:  10    -0.608606017575E+03   -0.62391E-07   -0.51031E-06  6664   0.150E-02
   1 F= -.60860602E+03 E0= -.60860602E+03  d E =-.149921E-49  mag=     3.0000
  in kB      -4.12849    -4.54727    -4.35809     0.65628     0.00101    -0.15576
  largest force 19.9 meV/Å
point 4
DAV:   8    -0.608606454154E+03    0.94443E-06   -0.49814E-06  6648   0.153E-02
   1 F= -.60860645E+03 E0= -.60860645E+03  d E =-.646957E-42  mag=     3.0000
  in kB      -4.20458    -4.52664    -4.46273     0.89219     0.16041    -0.15808
  largest force 8.8 meV/Å
point 5
DAV:  14    -0.608605183840E+03   -0.33171E-07   -0.36098E-07  4752   0.583E-03
   1 F= -.60860518E+03 E0= -.60860518E+03  d E =-.117137E-35  mag=     3.0000
  in kB      -4.33537    -4.54088    -4.41238     0.91420     0.19609    -0.07829
  largest force 40.7 meV/Å
point 6
DAV:  14    -0.608606381741E+03   -0.49564E-07   -0.33847E-07  4912   0.608E-03
   1 F= -.60860638E+03 E0= -.60860638E+03  d E =-.699892E-35  mag=     3.0000
  in kB      -4.15136    -4.48170    -4.39856     0.86702     0.13806    -0.14483
  largest force 8.1 meV/Å
point 7
DAV:  14    -0.608606427668E+03   -0.99390E-08   -0.12571E-07  4608   0.337E-03
   1 F= -.60860643E+03 E0= -.60860643E+03  d E =-.249251E-33  mag=     3.0000
  in kB      -4.19318    -4.47921    -4.38061     0.89770     0.09755    -0.13586
  largest force 4.1 meV/Å
point 8
DAV:  14    -0.608606449057E+03   -0.28747E-07   -0.21318E-07  4624   0.463E-03
   1 F= -.60860645E+03 E0= -.60860645E+03  d E =-.427080E-32  mag=     3.0000
  in kB      -4.21478    -4.55435    -4.45871     0.89043     0.13271    -0.15642
  largest force 7.3 meV/Å
point 9
DAV:  14    -0.608606480113E+03   -0.19543E-07   -0.16123E-07  4512   0.388E-03
   1 F= -.60860648E+03 E0= -.60860648E+03  d E =-.354005E-31  mag=     3.0000
  in kB      -4.17571    -4.50841    -4.43505     0.88176     0.11110    -0.16128
  largest force 3.8 meV/Å
point 10
DAV:  14    -0.608606480057E+03   -0.56163E-07   -0.18169E-07  4864   0.324E-03
   1 F= -.60860648E+03 E0= -.60860648E+03  d E =-.790970E-87  mag=     3.0000
  in kB      -4.16360    -4.49725    -4.42396     0.88096     0.11219    -0.16121
  largest force 2.1 meV/Å
point 11
DAV:  14    -0.608606480085E+03   -0.89494E-08   -0.18777E-08  4608   0.154E-03
   1 F= -.60860648E+03 E0= -.60860648E+03  d E =-.366201E-50  mag=     3.0000
  in kB      -4.17542    -4.50889    -4.43558     0.88134     0.11215    -0.16131
  largest force 1.7 meV/Å
```

Less the offset, the relaxed stress is 0.020 -0.010 -0.024 0.007 -0.012 0.089 GPa, and the opposite strain's -0.032 0.002 -0.006 -0.011 0.016 -0.088. Half their difference is 0.026 -0.006 -0.009 0.009 -0.014 0.089 GPa. Doubled, that is 0.051 -0.012 -0.019 0.019 -0.028 0.177 GPa, against the whole strain's 0.051 -0.014 -0.020 0.026 -0.028 0.183. The difference has a part of 0.0012 GPa that is common to the three normal stresses, and at most 0.0071 GPa besides. The first is read as noise in the pressure, which any strain would have, and over a normal strain of 1% it is 0.12 GPa in a constant. The second holds noise as well as any curvature, and over the whole strain's smallest component, 1.5%, it is 0.47 GPa.

### The tensor

A least-squares fit of a tensor with the crystal's symmetry to all these stresses has 15 to spare. It leaves at most 0.47 GPa unexplained in a constant, and a standard deviation of 0.21 GPa. With the atoms relaxed it is, in GPa:

```
    53.4     24.3     26.7     -0.5      0.6      3.4
    24.3     48.8     28.1      2.2     -0.7     -0.8
    26.7     28.1     51.4     -3.9      4.2     -1.2
    -0.5      2.2     -3.9     16.3     -1.6      1.6
     0.6     -0.7      4.2     -1.6     13.8     -1.7
     3.4     -0.8     -1.2      1.6     -1.7     12.2
```

With the atoms clamped it is:

```
   210.4     71.7     51.6     -4.2     10.4     -6.6
    71.7    191.5     61.4     -3.1      8.3     16.3
    51.6     61.4    212.4      2.1    -10.7     -6.2
    -4.2     -3.1      2.1     61.3     -7.1      8.8
    10.4      8.3    -10.7     -7.1     48.7     -3.7
    -6.6     16.3     -6.2      8.8     -3.7     69.3
```

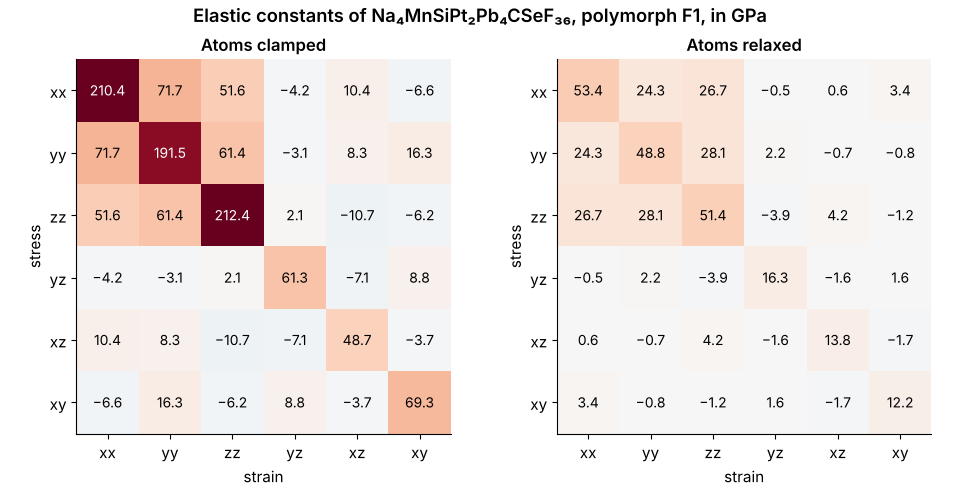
The elastic constants of polymorph F1 in GPa, with the atoms carried along by the strain (left) and after they relax (right). The atoms' own relaxation lowers the six diagonal constants by 72 to 82%.

The error bar of a constant is taken as the root of the summed squares of the fit's scatter, the change with the mesh and the change with the size of the strain, which is √(0.21² + 0.09² + 0.47²) = 0.52 GPa. A constant with an index of 1, 2 or 3 also has the noise in the pressure, which makes √(0.52² + 0.12²) = 0.54 GPa. It covers those alone, as far as the runs here test them. It leaves out the cutoff, the Fourier grids, the limit on forces, the stress left in the unstrained cell, the functional's error and the effect of temperature.

A crystal is mechanically stable if every strain costs energy, which needs all six eigenvalues to be positive in Kelvin's form, where each shear's row and column is multiplied by √2. They are 17.4, 20.3, 25.9, 30.8, 39.5 and 104.2 GPa. It is mechanically stable, since the tensor's least eigenvalue is 17.4 GPa, for a strain in the proportions ε₁ = −0.09, ε₂ = 1, ε₃ = −0.93, ε₄ = −0.74, ε₅ = 0.98, ε₆ = 0.84. This tests uniform strains only. The atoms relax within each strained cell's own size and symmetry, so an unstable vibration need not show.

### A polycrystal's moduli

The compliance is the tensor's inverse. In 1/TPa it is:

```
   28.29    -8.27   -10.41     0.51     0.39    -9.60
   -8.27    33.97   -15.31    -8.25     6.40     5.11
  -10.41   -15.31    34.76     8.69    -9.55     2.87
    0.51    -8.25     8.69    65.57     3.63    -8.17
    0.39     6.40    -9.55     3.63    77.58     9.99
   -9.60     5.11     2.87    -8.17     9.99    87.97
```

Voigt's bound gives every grain the same strain. With A = C₁₁ + C₂₂ + C₃₃ = 153.6, B = C₁₂ + C₁₃ + C₂₃ = 79.1 and D = C₄₄ + C₅₅ + C₆₆ = 42.3 GPa, the bulk modulus is (A + 2B)/9 = 34.6 GPa and the shear modulus (A − B + 3D)/15 = 13.4 GPa. Reuss's bound gives every grain the same stress. The same sums of the compliance are A′ = 97.02, B′ = -33.99 and D′ = 231.11 per TPa, so the bulk modulus is 1/(A′ + 2B′) = 34.4 GPa and the shear modulus 15/(4A′ − 4B′ + 3D′) = 12.3 GPa.

Hill's means of the two bounds are K = 34.5 GPa and G = 12.9 GPa. Young's modulus is then 9KG/(3K + G) = 34.3 GPa, and Poisson's ratio (3K − 2G)/(6K + 2G) = 0.334. The universal index of anisotropy comes from the ratios of the bounds, as 5 × 13.422/12.322 + 34.640/34.419 − 6 = 0.45, where an isotropic solid has 0.

Pugh's ratio K/G is 2.68. The larger it is, the more easily the crystal shears for its resistance to compression.

### How it depends on direction

Written with four indices, C_ijkl is the entry of Voigt's matrix, and S_ijkl is that of the compliance above, halved for each of its two pairs of indices that is a shear. Along a unit vector n, Young's modulus is 1/(S_ijkl n_i n_j n_k n_l), and the linear compressibility, by which a pressure shortens that direction, is S_ijkk n_i n_j. The shear modulus and Poisson's ratio also depend on a second direction at right angles, so the table has their ranges. The squares of the three sound speeds are the eigenvalues of C_ijkl n_j n_l over the density. The directions are those of the conventional cell.

| direction | Young's modulus (GPa) | linear compressibility (1/TPa) | shear modulus (GPa) | Poisson's ratio | sound speeds (km/s) |
| --- | --- | --- | --- | --- | --- |
| [1 0 0] | 35.3 | 9.62 | 10.6 to 14.0 | 0.29 to 0.37 | 1.42, 1.66, 3.16 |
| [0 1 0] | 31.2 | 10.76 | 9.6 to 16.8 | 0.17 to 0.49 | 1.34, 1.82, 3.03 |
| [0 0 1] | 34.0 | 9.39 | 9.2 to 16.8 | 0.22 to 0.46 | 1.32, 1.77, 3.17 |
| [1 1 0] | 28.0 | 9.53 | 13.7 to 15.0 | 0.19 to 0.54 | 1.61, 1.68, 3.03 |
| [1 −1 0] | 27.7 | 10.77 | 12.2 to 16.0 | 0.31 to 0.39 | 1.58, 1.77, 2.96 |
| [1 0 1] | 50.7 | 8.37 | 9.8 to 13.0 | 0.25 to 0.32 | 1.35, 1.56, 3.44 |
| [1 0 −1] | 34.9 | 10.15 | 9.1 to 13.5 | 0.30 to 0.35 | 1.31, 1.64, 3.11 |
| [0 1 1] | 27.4 | 11.00 | 10.9 to 13.8 | 0.21 to 0.49 | 1.46, 1.62, 2.97 |
| [0 1 −1] | 33.3 | 9.55 | 11.3 to 14.6 | 0.26 to 0.42 | 1.48, 1.70, 3.17 |
| [1 1 1] | 32.0 | 8.98 | 10.3 to 17.2 | 0.26 to 0.45 | 1.42, 1.82, 3.10 |
| [1 1 −1] | 30.5 | 9.62 | 10.3 to 17.6 | 0.30 to 0.41 | 1.42, 1.83, 3.05 |
| [1 −1 1] | 37.9 | 9.50 | 10.8 to 13.9 | 0.16 to 0.48 | 1.43, 1.63, 3.28 |
| [1 −1 −1] | 27.9 | 11.22 | 10.1 to 15.0 | 0.16 to 0.52 | 1.37, 1.67, 2.97 |

Over all directions, given as Cartesian unit vectors, Young's modulus runs from 25.1 GPa along (-0.36, 0.15, 0.92) to 51.4 GPa along (0.39, -0.47, 0.79), and the linear compressibility runs from 7.91 per TPa along (0.65, 0.06, 0.76) to 11.52 per TPa along (-0.61, 0.64, 0.46). The shear modulus runs from 8.7 to 18.8 GPa, and Poisson's ratio from 0.14 to 0.58.

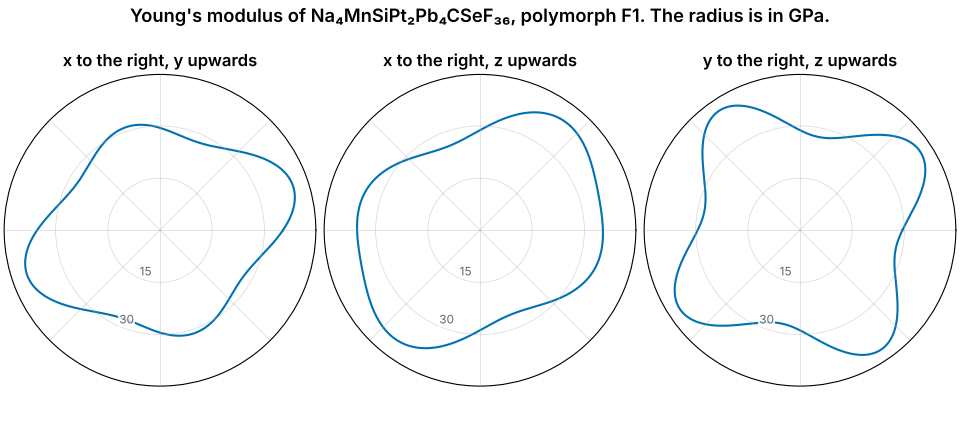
Young's modulus of polymorph F1 along each direction in the three Cartesian planes. An isotropic solid would give three equal circles. Over all directions, in these planes or not, it runs from 25.1 to 51.4 GPa.

### Sound and the Debye temperature

With the standard atomic masses, the cell's 2168.87 u in 667.80 Å³ make a density ρ of 5.393 g/cm³. In a polycrystal the longitudinal speed is √((K + 4G/3)/ρ) = 3.096 km/s and the transverse √(G/ρ) = 1.545 km/s. With these as v_l and v_t, Debye's mean speed is v = [(2/v_t³ + 1/v_l³)/3]^(−1/3) = 1.733 km/s. Averaging the single crystal's own 1/v³ over directions gives 1.720 km/s instead. With 50 atoms in the cell, Debye's wave number is k_D = (6π² N/V)^(1/3) = 1.6428 per Å, and the Debye temperature is ħ k_D v/k_B = 218 K. It governs the lattice's heat capacity at low temperatures, and ignores the optical branches.

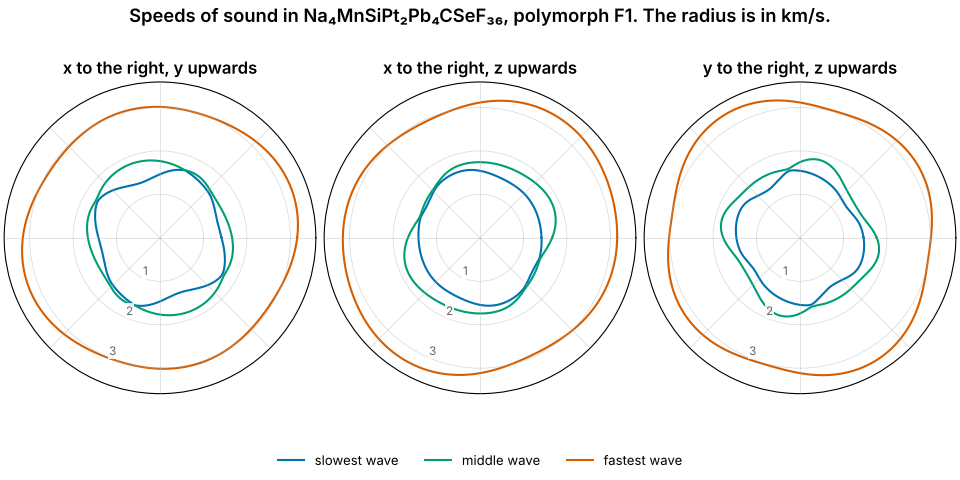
The phase speeds of the three sound waves of polymorph F1 along each direction in the three Cartesian planes. In these planes the slowest falls to 1.28 km/s, and the fastest reaches 3.32 km/s.

For error bars, the working above was repeated on 1,000 tensors. In each, every independent constant was shifted by a Gaussian draw with a standard deviation of 0.52 GPa. The noise in the pressure, 0.12 GPa, was drawn once for all the constants whose indices are both at most 3, and separately for each that has one such index. Half the range that holds the middle 68% of the results gives K = 34.5 ± 0.3 GPa, G = 12.9 ± 0.2 GPa, a Young's modulus of 34.3 ± 0.5 GPa, a Poisson's ratio of 0.334 ± 0.003, a longitudinal speed of 3.10 ± 0.01 km/s, a transverse speed of 1.54 ± 0.01 km/s and a Debye temperature of 218 ± 2 K. These leave out the uncertainty of Hill's mean itself, which the bounds put within ±0.1 GPa for K and ±0.6 GPa for G.

### Films

A film that is held to a substrate has an equal strain e in its plane and no stress on its faces. Its energy per volume is M e², where M is the plane's biaxial modulus, and its strain along the normal is proportional to e. The tensor gives these for the low-index planes:

| plane | biaxial modulus (GPa) | normal strain over e | energy at a misfit of 2% (meV/atom) |
| --- | --- | --- | --- |
| (1 0 0) | 51.2 | -0.94 | 1.7 |
| (0 1 0) | 62.1 | -0.86 | 2.1 |
| (0 0 1) | 44.5 | -1.12 | 1.5 |
| (1 1 0) | 51.1 | -0.98 | 1.7 |
| (1 0 1) | 49.2 | -0.96 | 1.6 |
| (1 0 −1) | 59.2 | -0.89 | 2.0 |
| (1 −1 0) | 44.9 | -1.17 | 1.5 |
| (0 1 1) | 50.1 | -1.04 | 1.7 |
| (0 1 −1) | 49.0 | -1.07 | 1.6 |
| (1 1 1) | 48.7 | -1.01 | 1.6 |
| (1 1 −1) | 50.6 | -1.03 | 1.7 |
| (1 −1 1) | 56.4 | -0.85 | 1.9 |
| (1 −1 −1) | 50.7 | -1.11 | 1.7 |

### How far to trust it

These are the constants of a perfect crystal at 0 K without vibrations. Warming usually softens a crystal, and pores soften a polycrystal much more. No error bar here covers the functional's own error. The cell has no centre of inversion, so a strain may polarise it. These constants are at zero electric field, and the sound speeds leave out the stiffening that such a polarisation would bring.

## Compression and biaxial strain of Na4MnSiPt2Pb4CSeF36, polymorph F1

The elastic constants hold for small strains. These calculations go further, to see how the crystal stiffens under pressure, which of its bonds give way, and what it would cost to hold it to a substrate. They also follow its gap.

The runs' final points are from VASP's build patched-r10.

The values are for this polymorph's structure F1-1.

### The set-up

The settings and the unstrained structure are those of the elastic constants: VASP with plane waves up to 600 eV and r²SCAN+rVV10 with a Hubbard U of 2.5 eV on Mn's d shell (fitted to HSE06's moment in polymorph F3), in a cell of 50 atoms with a 3×2×2 k-mesh. There is no spin–orbit coupling. The spins are parallel, since no other order had been established for this structure in a cell of this size. Normal stresses first have the finite basis's offset taken off, which the strained cells put at 0.449 GPa, with tension positive, times the unstrained volume over the cell's own. The unstrained cell keeps a stress of -0.010 -0.008 -0.009 -0.001 -0.001 -0.002 GPa, with tension positive and in the order xx, yy, zz, yz, xz, xy. All pressures, stresses and energies here are counted from the unstrained cell's. A gap is the least over the k-mesh and the two k-points at which an earlier k-mesh had its band edges, so an edge that moved elsewhere, or to another k-point that was equivalent before the strain, would be missed. That earlier run had no U, so the true gap may be smaller even at rest. The k-points are in the calculated cell's reciprocal vectors. A relaxation starts from a guess in the open learned potential PET-OMat, as far as that stays near the start, and DFT takes it to forces under 10 meV/Å, or 20 after eight points. One that doesn't get there may end by repeating its best geometry. For each point the listings have VASP's last cycle, its energy in eV and its stress, and then the largest force. The stress is in kbar, in the order xx, yy, zz, xy, yz, zx, and is positive in compression, so a tenth of the mean of the first three is a pressure in GPa. The unstrained cell's last point was:

```
DAV:  14    -0.608607753786E+03   -0.43656E-10   -0.59336E-09  4440   0.813E-04
   1 F= -.60860775E+03 E0= -.60860775E+03  d E =-.490860E-17  mag=     3.0000
  in kB      -4.39101    -4.41270    -4.39749     0.01775     0.01220     0.00726
```

The levels, in eV, are:

```
on the mesh  k = 0.0000 0.5000 0.0000  spin 1  highest filled 0.0957  lowest empty 2.4919
on the mesh  k = 0.3333 0.0000 0.5000  spin 1  highest filled 0.0883  lowest empty 2.4832
at an edge   k = -0.2500 0.3333 0.3333  spin 1  highest filled 0.0939  lowest empty 2.4856
at an edge   k = -0.2500 0.3333 0.3333  spin 2  highest filled 0.0929  lowest empty 3.0803
```

The gap is 2.4832 − 0.0957 = 2.3875 eV.

### Under pressure

At each pressure the cell and the atoms relax to the least enthalpy, E + PV. The cell keeps its atoms and whatever symmetry it has, so a transition that needs a larger or less symmetric one would not show. Space groups are those found within 0.01 Å.

At a target of 1.50 GPa the points were:

```
point 1
DAV:  22    -0.608530029174E+03   -0.15427E-05   -0.15392E-05  8888   0.237E-02
   1 F= -.60853003E+03 E0= -.60853003E+03  d E =-.298675E-22  mag=     3.0000
  in kB       8.99741     9.09863     9.21102     0.10082     0.17489    -0.03187
  largest force 51.8 meV/Å
point 2
DAV:  12    -0.608500507621E+03   -0.13357E-05   -0.89522E-06  8184   0.278E-02
   1 F= -.60850051E+03 E0= -.60850051E+03  d E =-.186808E-19  mag=     3.0000
  in kB       9.59800     9.88253     9.58085     0.03910     0.07894    -0.11786
  largest force 48.8 meV/Å
point 3
DAV:  10    -0.608482030077E+03    0.13007E-05   -0.53472E-06  6664   0.179E-02
   1 F= -.60848203E+03 E0= -.60848203E+03  d E =-.105993E-22  mag=     3.0000
  in kB      10.60741    10.73102    10.48816    -0.00287     0.06103     0.11189
  largest force 52.9 meV/Å
point 4
DAV:  14    -0.608495113276E+03    0.25539E-08   -0.61713E-08  4584   0.241E-03
   1 F= -.60849511E+03 E0= -.60849511E+03  d E =-.326517E-16  mag=     3.0000
  in kB      10.72385    10.65872    10.72229     0.02256    -0.01785    -0.00856
  largest force 17.3 meV/Å
point 5
DAV:  10    -0.608494400540E+03   -0.62294E-06   -0.46198E-06  6152   0.149E-02
   1 F= -.60849440E+03 E0= -.60849440E+03  d E =-.732174E-18  mag=     3.0000
  in kB      10.45404    10.42332    10.46811     0.00640     0.01968     0.05634
  largest force 17.9 meV/Å
point 6
DAV:  14    -0.608491398633E+03   -0.46566E-08   -0.52895E-08  4520   0.236E-03
   1 F= -.60849140E+03 E0= -.60849140E+03  d E =-.468566E-18  mag=     3.0000
  in kB      10.22187    10.24806    10.19606    -0.00739     0.05067     0.04200
  largest force 24.3 meV/Å
point 7
DAV:  14    -0.608491735246E+03   -0.53842E-08   -0.53306E-08  4368   0.240E-03
   1 F= -.60849174E+03 E0= -.60849174E+03  d E =-.176309E-15  mag=     3.0000
  in kB      10.30892    10.29856    10.25376    -0.00366     0.01110     0.01695
  largest force 10.6 meV/Å
point 8
DAV:  14    -0.608491304986E+03   -0.60463E-08   -0.66613E-08  4424   0.268E-03
   1 F= -.60849130E+03 E0= -.60849130E+03  d E =-.241447E-12  mag=     3.0000
  in kB      10.46108    10.47161    10.37334     0.01882     0.01858    -0.02421
  largest force 17.9 meV/Å
point 9
DAV:   7    -0.608491696030E+03    0.14240E-05   -0.28041E-06  5480   0.163E-02
   1 F= -.60849170E+03 E0= -.60849170E+03  d E =-.154485E-11  mag=     3.0000
  in kB      10.30323    10.30419    10.34438     0.02994     0.00757     0.00372
  largest force 6.5 meV/Å
```

The last point's cell, positions and forces are:

```
  volume of cell :      642.18
      direct lattice vectors                 reciprocal lattice vectors
     7.682643793  0.009346499  0.010614533     0.130042992  0.036314970  0.055263343
    -2.581647780  9.251232573 -0.004216771    -0.000206086  0.108060812  0.054010489
    -2.575414316 -4.517797708  9.029100476    -0.000152974  0.000007775  0.110713261

 POSITION                                       TOTAL-FORCE (eV/Angst)
 -----------------------------------------------------------------------------------
     -2.05114      4.82964      3.91275         0.000085     -0.000359      0.000314
      1.45162     -1.10996      2.83373        -0.001616      0.001064     -0.000401
      3.84520      1.91202      5.40756         0.001500      0.000021     -0.002704
      1.72056      3.50948      1.90067        -0.000214     -0.000879      0.003049
     -0.30812      3.57625      8.12017         0.000013      0.000203      0.000131
      5.68346      0.26986      1.57658         0.000070     -0.001755     -0.000544
      4.27242     -0.34116      3.81568        -0.000819      0.001261     -0.002233
      1.06134      6.76588      4.77055        -0.002784     -0.001466      0.000448
     -2.36293      4.10825      4.96837         0.002628     -0.001568      0.003672
      3.22310      5.28616      0.24420         0.000194      0.001752     -0.000264
      2.31932      3.04843      6.89486        -0.000028     -0.002117      0.005576
     -2.17261      5.26151      7.21767         0.000142      0.001022      0.000198
      2.88392      0.06829      0.95560         0.000645     -0.000353      0.000214
      2.41600      3.59982      4.54616        -0.001328      0.003267      0.000590
      3.09948      6.80425      3.24499         0.000129     -0.001510     -0.000660
     -0.83546      4.49478      3.47355         0.001603      0.001886     -0.001458
      0.94616      6.72431      1.61022        -0.000419     -0.000350      0.000264
      6.20006      2.90834      1.24252         0.000319      0.000152     -0.001962
      3.70825      2.74234      0.28491        -0.000144      0.000634      0.000449
      4.72486     -0.66346      6.29036        -0.000461      0.000742      0.000754
     -0.06152      4.92355      6.16921        -0.001109      0.001684     -0.000186
     -1.55505      1.85028      3.84243         0.001144      0.000368     -0.000649
      1.94597      0.76465      6.32857         0.001897     -0.003145     -0.000489
     -2.11344      0.25510      8.74708        -0.001160     -0.000219     -0.000200
     -2.30094      8.53518      0.46731        -0.000649      0.000471     -0.001135
     -1.73818      6.01541      1.14981        -0.001133      0.000849      0.000342
     -1.59567     -2.36855      8.78632        -0.000349     -0.001601      0.000357
      4.73712      4.60305      2.97320        -0.002381     -0.002277     -0.001721
      3.97012     -3.58401      7.95120         0.000128      0.000138      0.001109
      1.98610      1.27809      4.04385        -0.000321      0.002666     -0.005347
     -0.94834     -0.58682      4.68107         0.000140      0.000213      0.000053
      2.16213     -2.06918      6.99194         0.000709     -0.000233      0.000144
     -2.93241      2.67661      8.17649        -0.000340     -0.000489     -0.001117
     -0.19433     -0.57277      7.13448        -0.001526     -0.000579      0.000511
      3.40449      6.39776      5.72353         0.000159     -0.000697      0.002593
      0.50239      2.46998      5.42127        -0.001862     -0.000180      0.001775
     -2.04672      6.10941      4.22402        -0.001063     -0.000950     -0.000229
     -4.31427      4.92159      7.37738         0.001180      0.001333     -0.002380
      3.18103      7.38601      1.04592         0.000578      0.000740     -0.000407
      1.46259      5.19116      3.29650         0.000230      0.002406     -0.000629
      1.66802     -1.09563      5.02636        -0.002542      0.002279      0.000506
      2.16814      2.22554      5.47670         0.000560      0.000400     -0.000663
      5.20364     -1.58945      4.76689         0.006345      0.001036      0.000658
      2.15052     -3.85291      7.77563         0.000276     -0.001939      0.001406
     -0.50773     -0.78742      9.02227         0.000127     -0.000666     -0.000017
     -0.66665      7.63097      1.02042         0.000472     -0.001289      0.000204
      3.15761     -0.26316      8.45707        -0.000708      0.000035     -0.000115
     -1.50655      1.45147      6.23949         0.000290     -0.000751     -0.000309
      4.14238      1.65137      2.60434         0.000266     -0.000847      0.000365
     -0.00761      1.30662      2.07889         0.001129     -0.000405      0.000136
 -----------------------------------------------------------------------------------
    total drift:                                0.011955      0.013318      0.014923
```

The levels, in eV, are:

```
on the mesh  k = 0.3333 0.0000 0.5000  spin 1  highest filled 0.3675  lowest empty 2.8508
on the mesh  k = 0.0000 0.0000 0.5000  spin 1  highest filled 0.3635  lowest empty 2.8500
at an edge   k = -0.2500 0.3333 0.3333  spin 1  highest filled 0.3708  lowest empty 2.8530
at an edge   k = -0.2500 0.3333 0.3333  spin 2  highest filled 0.3692  lowest empty 3.3772
```

The gap is 2.8500 − 0.3708 = 2.4792 eV.

At a target of 4.00 GPa the points were:

```
point 1
DAV:  22    -0.608281290020E+03   -0.14909E-05   -0.18459E-05 10664   0.275E-02
   1 F= -.60828129E+03 E0= -.60828129E+03  d E =-.194144E-59  mag=     3.0000
  in kB      26.91494    27.09607    27.41623     0.34695     0.13411     0.60455
  largest force 106.1 meV/Å
point 2
DAV:  17    -0.608075851225E+03    0.14792E-05   -0.21865E-06  5088   0.156E-02
   1 F= -.60807585E+03 E0= -.60807585E+03  d E =-.962010E-51  mag=     3.0000
  in kB      33.26298    33.51528    33.25098     0.15593     0.69409    -0.20183
  largest force 139.9 meV/Å
point 3
DAV:  13    -0.607956524790E+03    0.24808E-05   -0.24509E-06  5368   0.168E-02
   1 F= -.60795652E+03 E0= -.60795652E+03  d E =-.701332E-82  mag=     3.0000
  in kB      33.79181    35.12067    33.34038     0.01384     0.82868     0.16392
  largest force 367.1 meV/Å
point 4
DAV:  11    -0.607918357580E+03    0.18596E-05   -0.54520E-06  6912   0.282E-02
   1 F= -.60791836E+03 E0= -.60791836E+03  d E =-.925642E-89  mag=     3.0000
  in kB      38.95365    38.30086    37.50715    -0.36340    -0.30413     0.23170
  largest force 192.2 meV/Å
point 5
DAV:  10    -0.607989802870E+03    0.14088E-05   -0.82184E-06  7712   0.214E-02
   1 F= -.60798980E+03 E0= -.60798980E+03  d E =-.147828E-73  mag=     3.0000
  in kB      36.41376    36.18628    36.22591    -0.21717     0.05430     0.00752
  largest force 55.8 meV/Å
point 6
DAV:  11    -0.608013051529E+03    0.13879E-05   -0.24204E-05 11480   0.276E-02
   1 F= -.60801305E+03 E0= -.60801305E+03  d E =-.209549E-65  mag=     3.0000
  in kB      33.05295    32.99277    32.58760     0.00778     0.08660    -0.11207
  largest force 144.1 meV/Å
point 7
DAV:  12    -0.608006141269E+03   -0.10668E-05   -0.17492E-06  5368   0.153E-02
   1 F= -.60800614E+03 E0= -.60800614E+03  d E =-.267979E-63  mag=     3.0000
  in kB      34.74984    34.41036    34.23684    -0.09383     0.03061    -0.01437
  largest force 19.3 meV/Å
point 8
DAV:  10    -0.607987783352E+03   -0.73009E-06   -0.20633E-06  5368   0.144E-02
   1 F= -.60798778E+03 E0= -.60798778E+03  d E =-.861437E-63  mag=     3.0000
  in kB      34.65936    34.55639    34.28782     0.03034     0.15170     0.03311
  largest force 37.2 meV/Å
point 9
DAV:  10    -0.607969435889E+03   -0.16143E-05   -0.27488E-06  5416   0.170E-02
   1 F= -.60796944E+03 E0= -.60796944E+03  d E =-.733136E-62  mag=     3.0000
  in kB      35.25119    35.02328    34.70892    -0.11877     0.12169     0.04723
  largest force 33.2 meV/Å
point 10
DAV:  11    -0.607965944627E+03   -0.26776E-06   -0.18275E-06  5288   0.139E-02
   1 F= -.60796594E+03 E0= -.60796594E+03  d E =-.369674E-60  mag=     3.0000
  in kB      35.57298    35.51933    35.60811    -0.07176     0.03182     0.00109
  largest force 26.3 meV/Å
point 11
DAV:  10    -0.607974314138E+03    0.18022E-06   -0.31482E-06  5296   0.174E-02
   1 F= -.60797431E+03 E0= -.60797431E+03  d E =-.258527E-57  mag=     3.0000
  in kB      35.23337    35.14069    35.31698     0.11158    -0.03981     0.01782
  largest force 19.2 meV/Å
```

The last point's cell, positions and forces are:

```
  volume of cell :      610.98
      direct lattice vectors                 reciprocal lattice vectors
     7.591402858  0.002032929  0.029288251     0.131502248  0.036801453  0.055948905
    -2.559724703  9.100640042  0.030255804    -0.000240293  0.109633028  0.054673365
    -2.518337981 -4.400972136  8.813921726    -0.000436151 -0.000498630  0.113083279

 POSITION                                       TOTAL-FORCE (eV/Angst)
 -----------------------------------------------------------------------------------
     -2.03444      4.74696      3.85620        -0.000357      0.002370     -0.000243
      1.52630     -1.07237      2.82532        -0.003217     -0.000626     -0.009625
      3.77330      1.81608      5.50771         0.009183     -0.000213      0.006071
      1.72503      3.45691      1.92109         0.003698     -0.003752      0.006101
     -0.34492      3.49018      7.93118        -0.003358      0.006666      0.000591
      5.60405      0.28380      1.50580         0.002667     -0.001766      0.004353
      4.25697     -0.31404      3.71116        -0.005670      0.006280     -0.006258
      1.06604      6.68238      4.71898        -0.007461     -0.007841      0.004181
     -2.34578      4.05093      4.93133         0.001844     -0.003204     -0.008946
      3.20366      5.18853      0.22021         0.006708      0.006327     -0.006360
      2.17656      3.05632      6.81880         0.001720     -0.000134      0.010561
     -2.12939      5.33092      7.07579        -0.004157      0.001681     -0.004389
      2.85823      0.10207      0.90279        -0.001712     -0.001175     -0.001506
      2.54846      3.56923      4.48526         0.005379      0.006575     -0.002970
      3.09185      6.67494      3.17667        -0.000755     -0.003076     -0.001745
     -0.82500      4.39883      3.41620        -0.006263      0.003078      0.001668
      0.97812      6.61932      1.59530        -0.005397     -0.000572     -0.002132
      6.14249      2.88990      1.22313         0.000774      0.004737      0.001180
      3.68229      2.65154      0.25410         0.003537     -0.000612     -0.002365
      4.74662     -0.62095      6.18148         0.001039      0.005344      0.003633
     -0.06422      4.87030      6.01174         0.005184      0.000779      0.006974
     -1.58856      1.85939      3.80540         0.001502      0.005129      0.003106
      1.71217      0.81673      6.24768        -0.007754     -0.008242      0.007736
     -2.05992      0.31145      8.58438         0.001551     -0.000618      0.000602
     -2.30715      8.38812      0.53026         0.007133      0.001876     -0.001072
     -1.71717      5.90529      1.21803         0.000999      0.001311     -0.001346
     -1.57508     -2.33672      8.61483        -0.001395     -0.003874      0.001418
      4.65451      4.50098      2.94903         0.002842      0.001919      0.002942
      3.99012     -3.52344      7.71987        -0.008056      0.000688      0.002649
      2.02168      1.24900      3.98853        -0.001414      0.005103     -0.009475
     -0.85569     -0.55203      4.49782         0.010766      0.000263     -0.000093
      2.23238     -1.98170      6.83189         0.004781     -0.001155      0.001023
     -2.94748      2.68355      7.96595        -0.000470     -0.000295     -0.000523
     -0.20797     -0.64510      6.92665         0.000817     -0.000717     -0.019168
      3.41263      6.28747      5.63747         0.001301     -0.000985      0.001478
      0.50238      2.57712      5.14296        -0.011202      0.000014     -0.004816
     -2.01740      6.03056      4.14020        -0.001808      0.000557      0.005860
     -4.20186      4.81864      7.23194        -0.000585     -0.005556     -0.002323
      3.18885      7.26240      1.02430        -0.003648     -0.001921     -0.000222
      1.43215      5.10678      3.29473        -0.003046     -0.002787      0.000893
      1.44892     -1.06444      4.99328        -0.007890     -0.003166      0.006111
      2.13113      2.22985      5.39823         0.006476     -0.001148      0.000157
      5.18825     -1.54734      4.65457        -0.000868      0.006256     -0.001890
      2.17777     -3.74786      7.59214        -0.005092     -0.008505     -0.004245
     -0.47685     -0.76709      8.82098         0.001123     -0.004127      0.008203
     -0.64926      7.51200      1.04308         0.005822     -0.000584      0.003399
      3.15537     -0.14870      8.24499         0.007288     -0.002209      0.000333
     -1.40670      1.51194      6.16668        -0.002744      0.001086      0.000788
      4.06689      1.67074      2.54817         0.000550     -0.000646      0.002544
     -0.01584      1.28482      2.10026        -0.000366      0.001466     -0.002842
 -----------------------------------------------------------------------------------
    total drift:                               -0.006761      0.008045      0.005721
```

The levels, in eV, are:

```
on the mesh  k = 0.3333 0.0000 0.5000  spin 1  highest filled 0.7609  lowest empty 3.3710
on the mesh  k = 0.0000 0.0000 0.5000  spin 1  highest filled 0.7534  lowest empty 3.3654
at an edge   k = -0.2500 0.3333 0.3333  spin 1  highest filled 0.7620  lowest empty 3.3720
at an edge   k = -0.2500 0.3333 0.3333  spin 2  highest filled 0.7596  lowest empty 3.7814
```

The gap is 3.3654 − 0.7620 = 2.6034 eV.

At a target of 7.00 GPa the points were:

```
point 1
DAV:  14    -0.608607753652E+03   -0.14719E-07   -0.75683E-08  4808   0.305E-03
   1 F= -.60860775E+03 E0= -.60860775E+03  d E =-.526744E-62  mag=     3.0000
  in kB      -4.38677    -4.40878    -4.39325     0.01748     0.01242     0.00727
  largest force 1.6 meV/Å
point 2
DAV:  15    -0.608516701721E+03    0.21324E-05   -0.19516E-06  5488   0.143E-02
   1 F= -.60851670E+03 E0= -.60851670E+03  d E =-.756288-107  mag=     3.0000
  in kB      15.79384    15.73983    15.42093     0.31596    -0.38569     0.71606
  largest force 143.7 meV/Å
point 3
DAV:  16    -0.608231707952E+03    0.18859E-06   -0.14138E-06  5168   0.138E-02
   1 F= -.60823171E+03 E0= -.60823171E+03  d E =-.459825E-21  mag=     3.0000
  in kB      33.97815    34.28998    34.00862     0.57623    -0.55297     1.43132
  largest force 179.1 meV/Å
point 4
DAV:  16    -0.607770457902E+03    0.57904E-06   -0.14236E-06  5200   0.130E-02
   1 F= -.60777046E+03 E0= -.60777046E+03  d E =-.324752E-32  mag=     3.0000
  in kB      51.48693    51.76030    52.07026     0.65479    -0.24747     1.56118
  largest force 176.6 meV/Å
point 5
DAV:  17    -0.607321664917E+03    0.17945E-05   -0.13716E-06  5168   0.136E-02
   1 F= -.60732166E+03 E0= -.60732166E+03  d E =-.568306-101  mag=     3.0000
  in kB      62.53028    62.59866    62.21275     0.60663     1.11497    -0.23323
  largest force 232.0 meV/Å
point 6
DAV:  14    -0.607164572310E+03    0.15523E-05   -0.48759E-06  6552   0.184E-02
   1 F= -.60716457E+03 E0= -.60716457E+03  d E =-.138966-135  mag=     3.0000
  in kB      63.91628    65.01022    63.32008    -0.00368     1.37097    -0.08633
  largest force 379.0 meV/Å
point 7
DAV:  12    -0.606973058505E+03   -0.33490E-06   -0.14456E-05  9800   0.308E-02
   1 F= -.60697306E+03 E0= -.60697306E+03  d E =-.296178E-20  mag=     3.0000
  in kB      66.61207    67.20731    64.46403     0.08445     0.06250     1.02307
  largest force 197.3 meV/Å
point 8
DAV:  13    -0.606926507320E+03   -0.87440E-06   -0.11996E-05  8704   0.266E-02
   1 F= -.60692651E+03 E0= -.60692651E+03  d E =-.730829E-20  mag=     3.0000
  in kB      64.65836    66.35857    64.83126    -0.43819     1.16328     0.92074
  largest force 621.0 meV/Å
point 9
DAV:  15    -0.607066305307E+03   -0.99750E-06   -0.52961E-06  7128   0.150E-02
   1 F= -.60706631E+03 E0= -.60706631E+03  d E =-.574067E-11  mag=     3.0000
  in kB      67.38361    66.45297    66.55440    -0.75586     0.14220     0.26211
  largest force 113.3 meV/Å
point 10
DAV:  11    -0.607161124510E+03    0.22667E-05   -0.22364E-05 12096   0.335E-02
   1 F= -.60716112E+03 E0= -.60716112E+03  d E =-.198538-131  mag=     3.0000
  in kB      63.32908    63.17642    63.26534    -0.03929     0.70586    -0.15068
  largest force 193.8 meV/Å
point 11
DAV:  11    -0.607114681910E+03   -0.35390E-06   -0.46044E-06  5920   0.243E-02
   1 F= -.60711468E+03 E0= -.60711468E+03  d E =-.511764E-13  mag=     3.0000
  in kB      64.49016    64.17489    63.62804     0.02216     0.36802     0.38493
  largest force 90.2 meV/Å
point 12
DAV:  12    -0.607011512253E+03    0.11669E-05   -0.12614E-05  7984   0.211E-02
   1 F= -.60701151E+03 E0= -.60701151E+03  d E =-.129536E-18  mag=     3.0000
  in kB      64.68696    65.41667    65.68365    -0.15060     0.01791    -0.16811
  largest force 139.1 meV/Å
point 13
DAV:  22    -0.607011510359E+03   -0.14919E-05   -0.71832E-06  6656   0.186E-02
   1 F= -.60701151E+03 E0= -.60701151E+03  d E =-.491295E-27  mag=     3.0000
  in kB      64.93188    65.66465    65.94220    -0.15077     0.00030    -0.16961
  largest force 140.8 meV/Å
point 14
DAV:  10    -0.607057332983E+03    0.86927E-06   -0.15969E-05 10120   0.226E-02
   1 F= -.60705733E+03 E0= -.60705733E+03  d E =-.193788E-41  mag=     3.0000
  in kB      64.64788    65.01324    64.72775     0.02177     0.09514     0.02462
  largest force 56.4 meV/Å
point 15
DAV:  10    -0.607070285476E+03    0.49971E-06   -0.41715E-06  5904   0.165E-02
   1 F= -.60707029E+03 E0= -.60707029E+03  d E =-.130235E-26  mag=     3.0000
  in kB      64.91159    65.17911    64.85402     0.03092    -0.09227     0.02625
  largest force 24.7 meV/Å
point 16
DAV:  14    -0.607066235928E+03   -0.14130E-07   -0.74471E-08  4584   0.290E-03
   1 F= -.60706624E+03 E0= -.60706624E+03  d E =-.339949E-18  mag=     3.0000
  in kB      64.98785    65.01197    64.89065     0.03413    -0.00070     0.04435
  largest force 13.0 meV/Å
```

The last point's cell, positions and forces are:

```
  volume of cell :      584.00
      direct lattice vectors                 reciprocal lattice vectors
     7.501190409 -0.002433528  0.058716366     0.132883636  0.037124101  0.056285564
    -2.534541873  8.972992682  0.065467108    -0.000395618  0.110931496  0.055138974
    -2.450981343 -4.292041247  8.617369290    -0.000902427 -0.001095712  0.115242285

 POSITION                                       TOTAL-FORCE (eV/Angst)
 -----------------------------------------------------------------------------------
     -1.99970      4.70313      3.81193         0.003460      0.003416     -0.000419
      1.57767     -1.02617      2.80419        -0.003627      0.000776      0.000127
      3.69500      1.72408      5.57656         0.004031     -0.001052      0.000220
      1.70882      3.40638      1.94920         0.000615      0.000404      0.001165
     -0.36573      3.44889      7.78127         0.000719      0.000225      0.000609
      5.53665      0.28821      1.47205        -0.000328     -0.000465      0.000705
      4.22505     -0.27010      3.64697        -0.000804      0.001634     -0.002860
      1.06048      6.61897      4.65307        -0.001668      0.001128     -0.000016
     -2.29204      4.01954      4.90263        -0.004359     -0.009385      0.005696
      3.15212      5.10885      0.23739         0.000111      0.000824     -0.000291
      2.08888      3.05204      6.76322         0.000688     -0.001868      0.003088
     -2.06858      5.41556      6.94684        -0.001663     -0.000274     -0.000646
      2.85690      0.12438      0.86653         0.002294     -0.000065     -0.000482
      2.64457      3.53282      4.46074         0.002746      0.004095      0.000164
      3.08507      6.59083      3.11652         0.000920     -0.001783      0.000049
     -0.80265      4.35083      3.35036         0.003997     -0.000609     -0.000767
      0.99893      6.51618      1.60277         0.001886     -0.000947      0.002336
      6.06725      2.87132      1.22271         0.000621     -0.000389      0.001174
      3.65170      2.59121      0.23060         0.001093     -0.000600     -0.000361
      4.75216     -0.60696      6.10026        -0.000315      0.000849     -0.000224
     -0.04346      4.84214      5.88482         0.003519     -0.000574     -0.001116
     -1.60384      1.87949      3.77345         0.000940      0.000357     -0.000554
      1.52112      0.86586      6.17612        -0.000780     -0.002631     -0.000290
     -2.02289      0.35168      8.45185        -0.000707      0.000216      0.000445
     -2.28284      8.28528      0.56854        -0.002782     -0.000373     -0.001867
     -1.71483      5.83343      1.26239        -0.002943     -0.003239      0.001544
     -1.54053     -2.31162      8.45139         0.001122      0.000295      0.000385
      4.58137      4.44489      2.95664        -0.005239      0.002495     -0.011599
      4.01579     -3.46439      7.52638         0.001349     -0.000037      0.001949
      2.03302      1.22093      3.95796         0.000633      0.001532     -0.001656
     -0.78606     -0.51119      4.34355        -0.000023     -0.001198      0.001297
      2.32071     -1.88508      6.69262        -0.000477      0.000920      0.000169
     -2.91113      2.69698      7.78471         0.002176      0.000297     -0.001951
     -0.21517     -0.70526      6.75255         0.000278     -0.001877     -0.001283
      3.39784      6.17471      5.54646        -0.000748      0.001253      0.001289
      0.51910      2.65779      4.94923        -0.002065      0.001953      0.000861
     -1.97345      5.98682      4.08183         0.002602      0.003595      0.005762
     -4.07364      4.72854      7.08410        -0.001409     -0.000222      0.000422
      3.18510      7.16043      1.00452         0.001874      0.000497     -0.000172
      1.43350      5.02196      3.31270         0.003367     -0.001126     -0.001707
      1.40709     -1.03169      4.93155        -0.002742     -0.002482     -0.001153
      2.09961      2.22730      5.34211        -0.001313     -0.001206     -0.000039
      5.16275     -1.50677      4.55790         0.000674      0.001056     -0.000476
      2.21087     -3.63755      7.43255        -0.005011      0.002076     -0.000243
     -0.45117     -0.74330      8.64800        -0.002559     -0.000515      0.002071
     -0.62323      7.41494      1.06417        -0.001054      0.002967      0.000766
      3.14112     -0.03197      8.07439        -0.002740     -0.000386      0.000486
     -1.31440      1.53765      6.09046         0.001280     -0.002078     -0.000673
      4.01191      1.69927      2.50529         0.001253      0.001064     -0.000309
     -0.01404      1.26226      2.11647         0.001105      0.001456     -0.001625
 -----------------------------------------------------------------------------------
    total drift:                                0.003544     -0.003288     -0.003593
```

The levels, in eV, are:

```
on the mesh  k = 0.0000 0.5000 0.5000  spin 1  highest filled 1.2080  lowest empty 3.8604
on the mesh  k = 0.0000 0.0000 0.5000  spin 1  highest filled 1.1786  lowest empty 3.8360
at an edge   k = -0.2500 0.3333 0.3333  spin 1  highest filled 1.1783  lowest empty 3.8461
at an edge   k = -0.2500 0.3333 0.3333  spin 2  highest filled 1.1758  lowest empty 4.1775
```

The gap is 3.8360 − 1.2080 = 2.6280 eV.

Together, the points are:

| pressure (GPa) | volume (Å³/atom) | energy (meV/atom) | a, b, c (Å) | space group | gap (eV) | cell's moment (μB) | largest atom's moment (μB) | C–F (Å) | Mn–F (Å) | Na–F (Å) | Pb–F (Å) | Pt–F (Å) | Se–F (Å) | Si–F (Å) |
| --- | --- | --- | --- | --- | --- | --- | --- | --- | --- | --- | --- | --- | --- | --- |
| 0.000 | 13.356 | 0.00 | 7.7838, 9.7382, 10.5568 | P1 | 2.388 | 3.00 | 2.49 | 1.3246 | 1.8163 | 2.3180 | 2.5387 | 1.9454 | 1.8426 | 1.6953 |
| 1.490 | 12.844 | 2.32 | 7.6827, 9.6047, 10.4196 | P1 | 2.479 | 3.00 | 2.49 | 1.3236 | 1.8141 | 2.2988 | 2.5239 | 1.9417 | 1.8399 | 1.6916 |
| 4.005 | 12.220 | 12.67 | 7.5915, 9.4538, 10.1684 | P1 | 2.603 | 3.00 | 2.49 | 1.3225 | 1.8097 | 2.2792 | 2.5117 | 1.9364 | 1.8370 | 1.6870 |
| 7.001 | 11.680 | 30.83 | 7.5014, 9.3243, 9.9342 | P1 | 2.628 | 3.00 | 2.48 | 1.3211 | 1.8049 | 2.2556 | 2.5022 | 1.9308 | 1.8342 | 1.6824 |

By 7.00 GPa the crystal's lengths have changed by -4.37% on average, and its mean bond lengths by -0.26% for C–F, -0.63% for Mn–F, -2.69% for Na–F, -1.44% for Pb–F, -0.75% for Pt–F, -0.45% for Se–F and -0.76% for Si–F. The columns of bonds follow the same pairs of atoms at every pressure, those that at rest are within 1.2 times an atom's nearest distance and under 1 Å longer than the sum of the covalent radii, or else under 1.1 times that sum, counting only a cation's distances to anions. No kind of bond shortens nearly as much as the cell, so the volume is lost largely by bending or from the spaces between the polyhedra.

The Birch–Murnaghan equation of third order is P = (3K/2)(x⁷ − x⁵)[1 + (3/4)(K′ − 4)(x² − 1)], with x = (V₀/V)^(1/3). With V₀ held at 13.356 Å³/atom, a fit to 4 points gives K = 33.4 ± 0.1 GPa and K′ = 6.76 ± 0.04, where the error bars are the standard errors of the fit. It returns the pressures 0.000 1.492 4.003 7.001 GPa, and misses none by more than 0.002. A single crystal under pressure has the same stress everywhere, so K should equal Reuss's bound from the elastic tensor, which is 34.4 GPa.

The parabola through the three points nearest to zero pressure gives the gap a slope of +66.1 ± 12.2 meV/GPa. Against the logarithm of the volume the slope, which is the gap's deformation potential, is -2.28 ± 0.99 eV. The error bar is the largest change as further points join the fit.

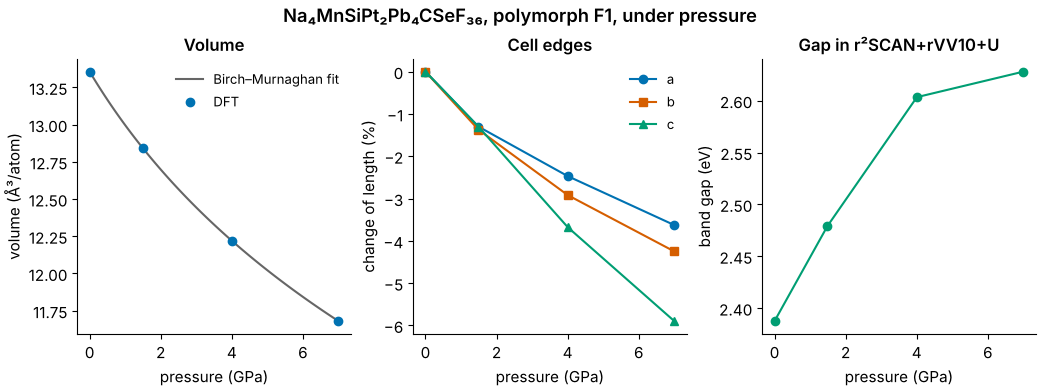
The volume of polymorph F1 against pressure (left), and the change in its cell's edges (middle) and its gap in DFT (right). That is the conventional P1 cell of these runs, whose a, b and c at rest are 7.78, 9.74 and 10.56 Å. At 7.00 GPa the volume is 12.5% smaller than at rest.

### As a strained film

The (0 0 1) planes are the lattice's most widely spaced, with the normal (0.00, 0.00, 1.00), and are the one orientation tried for a film. That plane is stretched or squeezed equally in all directions, as a substrate would hold it, with a positive misfit for a stretch, while the atoms, the thickness and the tilt of the cell's third axis relax. The cell is bulk crystal, with no surface or interface.

At a misfit of -2.0% the points were:

```
point 1
DAV:  23    -0.608123688533E+03   -0.20391E-05   -0.25672E-06  5592   0.167E-02
   1 F= -.60812369E+03 E0= -.60812369E+03  d E =-.143124E-33  mag=     3.0000
  in kB      58.53381    54.07277    20.34457     2.37914    -1.73481     4.38835
  largest force 1402.5 meV/Å
point 2
DAV:  14    -0.608482999839E+03    0.28798E-06   -0.25383E-06  5312   0.168E-02
   1 F= -.60848300E+03 E0= -.60848300E+03  d E =-.130294E-24  mag=     3.0000
  in kB      18.51788    16.36245     1.88268     1.24062     0.34338     0.52214
  largest force 168.2 meV/Å
point 3
DAV:  13    -0.608512802777E+03    0.37114E-06   -0.52253E-06  7056   0.251E-02
   1 F= -.60851280E+03 E0= -.60851280E+03  d E =-.772615-129  mag=     3.0000
  in kB       5.73461     4.18204    -3.91359     0.65488     0.47420    -0.33695
  largest force 160.3 meV/Å
point 4
DAV:  13    -0.608516302190E+03    0.44760E-06   -0.35534E-06  5568   0.203E-02
   1 F= -.60851630E+03 E0= -.60851630E+03  d E =-.195169E-95  mag=     3.0000
  in kB       5.37394     1.01034    -6.36512     0.11373    -0.05514    -0.55389
  largest force 142.8 meV/Å
point 5
DAV:  12    -0.608523429020E+03   -0.12427E-05   -0.32773E-06  6216   0.182E-02
   1 F= -.60852343E+03 E0= -.60852343E+03  d E =-.467548E-85  mag=     3.0000
  in kB       6.08992     4.80842    -4.70446     0.35343    -0.05157    -0.25587
  largest force 43.3 meV/Å
point 6
DAV:  12    -0.608523319147E+03   -0.19212E-05   -0.53689E-06  6856   0.159E-02
   1 F= -.60852332E+03 E0= -.60852332E+03  d E =-.970133E-98  mag=     3.0000
  in kB       7.57946     5.68158    -3.57944     0.55336     0.14255     0.16391
  largest force 45.6 meV/Å
point 7
DAV:  11    -0.608526483560E+03   -0.12105E-05   -0.56452E-06  6832   0.158E-02
   1 F= -.60852648E+03 E0= -.60852648E+03  d E =-.902871E-87  mag=     3.0000
  in kB       6.70150     5.00675    -4.39955     0.36945    -0.02629    -0.08092
  largest force 11.6 meV/Å
point 8
DAV:  10    -0.608526860315E+03   -0.68709E-06   -0.12505E-05  8336   0.189E-02
   1 F= -.60852686E+03 E0= -.60852686E+03  d E =-.216380E-92  mag=     3.0000
  in kB       6.17360     4.22073    -4.69726     0.42242     0.09135    -0.06222
  largest force 19.4 meV/Å
point 9
DAV:   9    -0.608527171446E+03    0.61763E-06   -0.82431E-06  7200   0.177E-02
   1 F= -.60852717E+03 E0= -.60852717E+03  d E =-.281422E-89  mag=     3.0000
  in kB       6.13219     4.13363    -4.61620     0.40941     0.01860    -0.01172
  largest force 18.4 meV/Å
```

The last point's cell, positions and forces are:

```
  volume of cell :      656.32
      direct lattice vectors                 reciprocal lattice vectors
     7.628148990  0.002025031 -0.027477137     0.131277632  0.036506815  0.053836294
    -2.572084658  9.190347619  0.039877551     0.000157574  0.108629360  0.051751255
    -2.598340468 -4.453355649  9.355804094     0.000384879 -0.000355797  0.106823053

 POSITION                                       TOTAL-FORCE (eV/Angst)
 -----------------------------------------------------------------------------------
     -2.02159      4.82303      4.09947        -0.000435      0.002897      0.002287
      1.44167     -1.11549      2.86747        -0.001286      0.000123      0.001565
      3.79649      1.95391      5.44088         0.002001     -0.002965     -0.002142
      1.74315      3.52423      1.90477        -0.001170      0.001578     -0.000745
     -0.29676      3.60159      8.49932        -0.005398      0.004904     -0.000605
      5.62016      0.27303      1.66853        -0.000633     -0.000172     -0.001785
      4.20645     -0.33561      3.98547         0.000956     -0.001894     -0.003725
      1.01171      6.67363      4.93461        -0.002689     -0.000671     -0.002501
     -2.30426      4.09645      5.15627         0.000487      0.001918      0.000350
      3.24035      5.28301      0.23047        -0.006632     -0.002832      0.005117
      2.35264      3.12807      6.97983         0.002168     -0.000435     -0.000700
     -2.22931      5.10238      7.47452         0.010570      0.003860      0.004100
      2.83706      0.06750      0.96386         0.001364     -0.000215     -0.000430
      2.25994      3.55834      4.60453         0.001456      0.003520     -0.006213
      3.05932      6.78883      3.42057         0.003095      0.000297      0.002008
     -0.80890      4.50224      3.63919        -0.001119     -0.000716     -0.001401
      0.92713      6.66685      1.66381        -0.002106      0.001183      0.001369
      6.16362      2.93589      1.31275        -0.000796      0.000262     -0.001582
      3.71108      2.73267      0.30585         0.001112      0.002694      0.002221
      4.62886     -0.70622      6.45882        -0.002376      0.002531     -0.002354
     -0.04392      4.90120      6.51877        -0.003115      0.004965      0.008477
     -1.54404      1.82817      3.95263         0.000870     -0.001580      0.000291
      2.00206      0.80065      6.53773        -0.000417     -0.003334      0.002665
     -2.13012      0.30612      9.04060        -0.001233     -0.001709     -0.002377
     -2.33579      8.46907      0.53409        -0.001107     -0.001534     -0.003043
     -1.74692      5.93101      1.20236        -0.000328      0.002650      0.000684
     -1.61193     -2.30216      9.12818         0.004829      0.000530     -0.003136
      4.70244      4.58477      3.13210        -0.002032      0.003259      0.001774
      3.84838     -3.39300      8.31555        -0.004908     -0.001862     -0.001099
      1.87065      1.22571      4.22828        -0.000818     -0.004417     -0.000751
     -0.97095     -0.57412      4.94168         0.000236     -0.000627      0.002841
      1.99070     -2.04071      7.20392         0.001962     -0.008388      0.002277
     -3.00440      2.66916      8.56548         0.000750     -0.001258      0.000694
     -0.23196     -0.49377      7.45367         0.000854      0.002890      0.003565
      3.34190      6.31083      5.91431        -0.001445      0.000312      0.002281
      0.44710      2.43369      5.68532        -0.004471      0.003178      0.002581
     -2.02684      6.10220      4.41766         0.004203     -0.004280     -0.003678
     -4.39715      4.98868      7.75930         0.001505      0.001598      0.001116
      3.13190      7.33960      1.14835         0.003323      0.002718      0.001388
      1.43199      5.18272      3.34735         0.006825      0.002550     -0.001481
      1.74786     -1.04557      5.13413         0.000994     -0.002175     -0.001020
      2.11841      2.23077      5.62014         0.001987      0.000089      0.002046
      5.13651     -1.60343      4.92747         0.001375     -0.000506      0.001160
      2.04263     -3.79770      8.04207        -0.003159     -0.007687     -0.016386
     -0.52292     -0.71962      9.34668        -0.001456     -0.000508     -0.001527
     -0.69696      7.56434      1.07985        -0.000597     -0.001205      0.001011
      3.09721     -0.27886      8.76624        -0.002715     -0.002140      0.003320
     -1.57193      1.42463      6.41739        -0.000764      0.000440      0.000676
      4.08200      1.62918      2.70332         0.001775      0.002755      0.002217
     -0.01278      1.32419      2.15455        -0.001489     -0.000587     -0.001403
 -----------------------------------------------------------------------------------
    total drift:                                0.009363      0.015794      0.020183
```

The levels, in eV, are:

```
on the mesh  k = 0.0000 0.5000 0.0000  spin 2  highest filled 0.2186  lowest empty 3.2053
on the mesh  k = 0.3333 0.0000 0.5000  spin 1  highest filled 0.2001  lowest empty 2.6071
at an edge   k = -0.2500 0.3333 0.3333  spin 1  highest filled 0.2093  lowest empty 2.6092
at an edge   k = -0.2500 0.3333 0.3333  spin 2  highest filled 0.2086  lowest empty 3.1893
```

The gap is 2.6071 − 0.2186 = 2.3885 eV.

At a misfit of +2.0% the points were:

```
point 1
DAV:  44    -0.608182114995E+03    0.35614E-06   -0.73280E-06  7112   0.158E-02
   1 F= -.60818211E+03 E0= -.60818211E+03  d E =-.863432E-23  mag=     3.0018
  in kB     -54.20918   -51.38166   -24.52074    -1.53827     1.27360    -3.21977
  largest force 1199.4 meV/Å
point 2
DAV:  14    -0.608500098254E+03    0.42201E-09   -0.30259E-06  5192   0.185E-02
   1 F= -.60850010E+03 E0= -.60850010E+03  d E =-.114396E-26  mag=     3.0000
  in kB     -19.69780   -18.19366    -8.36122    -0.75471    -0.35603     0.11526
  largest force 56.3 meV/Å
point 3
DAV:  12    -0.608532391771E+03    0.12318E-05   -0.13229E-05  8832   0.287E-02
   1 F= -.60853239E+03 E0= -.60853239E+03  d E =-.324433E-49  mag=     3.0000
  in kB     -14.66874   -12.77189    -5.25048    -0.38853     0.50703    -0.08465
  largest force 104.4 meV/Å
point 4
DAV:  11    -0.608536380063E+03    0.35331E-06   -0.53421E-06  6168   0.190E-02
   1 F= -.60853638E+03 E0= -.60853638E+03  d E =-.124074E-49  mag=     3.0000
  in kB     -13.67704   -12.17854    -3.53887    -0.59169    -0.03972    -0.17266
  largest force 51.2 meV/Å
point 5
DAV:  11    -0.608538628312E+03   -0.67765E-06   -0.21015E-06  5032   0.166E-02
   1 F= -.60853863E+03 E0= -.60853863E+03  d E =-.282499E-45  mag=     3.0000
  in kB     -13.36538   -12.37098    -4.25120    -0.66818    -0.14922    -0.11898
  largest force 22.1 meV/Å
point 6
DAV:  13    -0.608537331264E+03   -0.19807E-05   -0.26341E-06  5440   0.148E-02
   1 F= -.60853733E+03 E0= -.60853733E+03  d E =-.185064E-48  mag=     3.0000
  in kB     -13.16298   -12.53416    -6.12103    -0.54190    -0.10805    -0.09057
  largest force 94.2 meV/Å
point 7
DAV:  11    -0.608539816226E+03   -0.62721E-06   -0.57146E-06  6548   0.164E-02
   1 F= -.60853982E+03 E0= -.60853982E+03  d E =-.766091E-40  mag=     3.0000
  in kB     -12.60249   -11.44746    -4.23293    -0.56904    -0.02532     0.04466
  largest force 14.4 meV/Å
point 8
DAV:  14    -0.608539984190E+03   -0.28449E-08   -0.61972E-08  4280   0.259E-03
   1 F= -.60853998E+03 E0= -.60853998E+03  d E =-.389219E-40  mag=     3.0000
  in kB     -12.95713   -11.87690    -4.56491    -0.59992     0.03552    -0.02826
  largest force 10.6 meV/Å
point 9
DAV:  14    -0.608540204290E+03   -0.43947E-08   -0.54884E-08  4296   0.246E-03
   1 F= -.60854020E+03 E0= -.60854020E+03  d E =-.128726E-40  mag=     3.0000
  in kB     -12.87744   -11.86904    -4.46517    -0.60790     0.02795    -0.04052
  largest force 13.5 meV/Å
```

The last point's cell, positions and forces are:

```
  volume of cell :      680.34
      direct lattice vectors                 reciprocal lattice vectors
     7.939493035  0.002107443  0.014387675     0.125842113  0.035441175  0.055792772
    -2.677051128  9.565464169 -0.038096707    -0.000127148  0.104725522  0.054824028
    -2.653265888 -4.698623664  8.969214404    -0.000202406  0.000387969  0.111635851

 POSITION                                       TOTAL-FORCE (eV/Angst)
 -----------------------------------------------------------------------------------
     -2.14859      4.99691      3.78321         0.002302      0.000997      0.000719
      1.42805     -1.10716      2.80789         0.000228     -0.002081     -0.002100
      3.98527      2.01323      5.24143         0.000105     -0.000200      0.001030
      1.66062      3.59360      1.90972        -0.001379     -0.001563      0.001402
     -0.31150      3.78025      8.00052        -0.000368     -0.002498      0.000810
      5.95138      0.20401      1.60756         0.000740     -0.000943      0.000112
      4.34866     -0.43319      3.79901         0.001329      0.000758     -0.000483
      1.17336      6.94246      4.76751         0.001999     -0.000145      0.001150
     -2.47273      4.29829      4.85450         0.000368      0.000602     -0.003218
      3.10446      5.49384      0.33828        -0.000971     -0.001664     -0.000652
      2.52204      2.98896      6.89751         0.000163     -0.000507     -0.002255
     -2.20056      5.45285      7.22034        -0.002159      0.000123     -0.001102
      3.12433     -0.06002      1.03850        -0.005750     -0.009179     -0.000488
      2.38307      3.68361      4.60769         0.001073     -0.001916      0.002627
      3.15049      7.03836      3.21021         0.000685      0.000703      0.001278
     -0.93295      4.64175      3.35849        -0.002304      0.002411      0.002029
      0.82936      6.87855      1.67837        -0.011941      0.005672     -0.002638
      6.35208      2.84545      1.14132        -0.002492      0.001075     -0.000632
      3.75138      2.96970      0.32866        -0.002297      0.001068     -0.000445
      4.85513     -0.70186      6.26090         0.000654      0.001078     -0.000437
     -0.16041      5.13666      6.03740         0.002351      0.001077     -0.001566
     -1.58115      1.91780      3.79678         0.000754      0.001326      0.001284
      2.22021      0.70664      6.23031         0.001688      0.002883      0.000060
     -2.26203      0.13676      8.70763        -0.000712     -0.000595      0.001322
     -2.17940      8.96356      0.34532         0.010262     -0.007761      0.003350
     -1.85317      6.35518      1.03298         0.005420      0.007652     -0.000110
     -1.59221     -2.46698      8.71142         0.001675      0.001122     -0.000013
      4.90170      4.73796      2.84221         0.000798      0.001424      0.001922
      4.09740     -3.84393      7.79426         0.002703      0.000204     -0.001048
      2.06883      1.37644      3.97028         0.001334      0.001300      0.002816
     -1.11803     -0.55816      4.62888         0.000510      0.000078      0.000692
      2.29591     -2.14030      6.97834         0.000167      0.001514      0.001229
     -2.87147      2.72655      8.13501        -0.000051      0.001580      0.002072
     -0.20969     -0.51010      7.11911        -0.000086      0.001089     -0.000586
     -1.71293     -2.85282      5.70817         0.001335      0.000128      0.000120
      0.60082      2.35759      5.55970         0.001661      0.001543     -0.001174
     -2.14425      6.28261      4.06214         0.000301     -0.003551     -0.002110
     -4.43983      5.06134      7.18313         0.002879     -0.000717     -0.001686
      3.00099      7.63389      1.04063        -0.006830      0.005337     -0.002596
      1.52751      5.31645      3.30679        -0.003879      0.001565      0.005694
      2.07666     -1.13690      4.91948        -0.000558     -0.002133     -0.000739
      2.28765      2.23158      5.44948        -0.001665      0.001317      0.000257
      5.36311     -1.64509      4.75592        -0.002980     -0.003894     -0.002592
      2.25703     -3.98661      7.71099        -0.000629      0.000972      0.003830
      2.05839      3.87766      0.02091         0.005949      0.001834     -0.003301
     -0.67630      7.90639      0.99406        -0.000854      0.000140     -0.000035
      3.22256     -0.31997      8.44528         0.002681     -0.004865     -0.001760
     -1.56789      1.43126      6.15025        -0.002237     -0.005681     -0.001116
      4.36046      1.60368      2.56458         0.000833      0.000227     -0.001096
     -0.00137      1.32949      2.00237        -0.002806      0.001094      0.000172
 -----------------------------------------------------------------------------------
    total drift:                               -0.002447      0.009193      0.003565
```

The levels, in eV, are:

```
on the mesh  k = 0.0000 0.5000 0.0000  spin 1  highest filled -0.0339  lowest empty 2.3600
on the mesh  k = 0.3333 0.0000 0.5000  spin 1  highest filled -0.0362  lowest empty 2.3498
at an edge   k = -0.2500 0.3333 0.3333  spin 1  highest filled -0.0304  lowest empty 2.3526
at an edge   k = -0.2500 0.3333 0.3333  spin 2  highest filled -0.0313  lowest empty 2.9802
```

The gap is 2.3498 − (-0.0304) = 2.3802 eV.

The stress that the unstrained cell keeps does work on any strain, which would favour one sign. So the strain energy is the energy less V₀ σ₀:ε, where ε is the whole strain of the relaxed cell. Together, the points are:

| misfit (%) | energy (meV/atom) | strain energy (meV/atom) | from the elastic tensor (meV/atom) | mean tension in the plane (GPa) | strain along the normal (%) | space group | gap (eV) | cell's moment (μB) | largest atom's moment (μB) |
| --- | --- | --- | --- | --- | --- | --- | --- | --- | --- |
| -2.0 | 1.61 | 1.60 | 1.48 | -0.961 | 2.33 | P1 | 2.389 | 3.00 | 2.49 |
| 0.0 | 0.00 | 0.00 | 0.00 | 0.000 | 0.00 | P1 | 2.388 | 3.00 | 2.49 |
| 2.0 | 1.35 | 1.36 | 1.48 | 0.805 | -2.08 | P1 | 2.380 | 3.00 | 2.50 |

The elastic tensor gives this plane a biaxial modulus M of 44.5 GPa, an energy of M e² per volume, and a strain along the normal of -1.12 e. The strain energies depart from that as the response stops being linear.

A strain can split a band edge or change which band it is, so the gap's slope is given for each side, from the unstrained point and the nearest other. For each 1% by which the misfit rises it is 0 meV when squeezed and -4 meV when stretched.

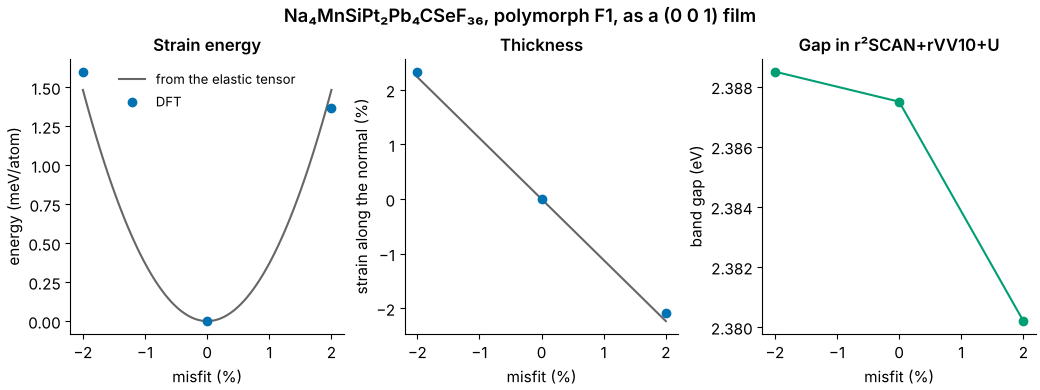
The strain energy of polymorph F1 when its (0 0 1) plane is stretched or squeezed equally in all directions (left), and its strain along the normal (middle) and its gap in DFT (right). The grey lines are what the elastic tensor predicts.

### How far to trust it

The error bars are those of the fits, and leave out the functional's error and the effect of temperature. These runs follow this polymorph alone, in its own cell and symmetry, so they would miss most transitions. These gaps are those of r²SCAN+rVV10+U, which are usually too small, so their changes mean more than their sizes.

## The polymorphs of Na4MnSiPt2Pb4CSeF36 under pressure

F3 and F1 have equations of state, so each one's static enthalpy is its energy at rest plus the integral of V over P along its fitted Birch–Murnaghan curve. Their energies were calculated again for those runs, for their main orderings, with their own k-meshes and spin orders and in r²SCAN+rVV10 with a Hubbard U of 2.5 eV on Mn's d shell (fitted to HSE06's moment in polymorph F3), so the differences need not be those of the polymorphs' ranking. VASP's energies of the unstrained cells, in eV, are:

```
F3, 50 atoms, spins parallel, 3 μB in the cell
   1 F= -.60828719E+03 E0= -.60828719E+03  d E =-.110119-132  mag=     3.0000
F1, 50 atoms, spins parallel, 3 μB in the cell
   1 F= -.60860775E+03 E0= -.60860775E+03  d E =-.490860E-17  mag=     3.0000
```

With the fits, they give:

| polymorph | energy relative to F3 (meV/atom) | volume (Å³/atom) | K (GPa) | K′ | fitted up to (GPa) |
| --- | --- | --- | --- | --- | --- |
| F3 | 0.00 | 13.905 | 31.4 ± 1.1 | 6.72 | 7.02 |
| F1 | -6.41 | 13.356 | 33.4 ± 0.1 | 6.76 | 7.00 |

In meV per atom, the integrals and the enthalpies are:

|  | 0 GPa | 0.25 GPa | 0.5 GPa | 1 GPa | 2 GPa | 3 GPa | 5 GPa | 7 GPa |
| --- | --- | --- | --- | --- | --- | --- | --- | --- |
| integral for F3 | 0.0 | 21.6 | 43.1 | 85.5 | 168.8 | 250.2 | 408.4 | 561.5 |
| integral for F1 | 0.0 | 20.8 | 41.4 | 82.2 | 162.4 | 240.8 | 393.4 | 541.3 |
| enthalpy of F1 relative to F3 | -6.4 | -7.3 | -8.1 | -9.7 | -12.8 | -15.8 | -21.4 | -26.6 |

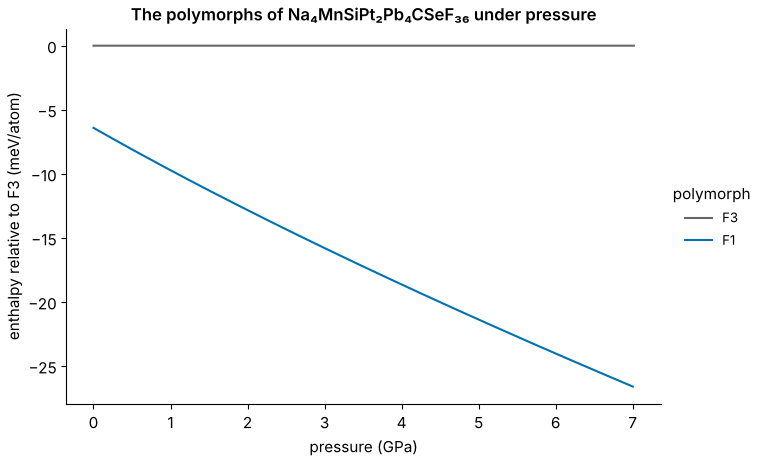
The static enthalpy of each polymorph that has an equation of state, relative to that of F3, up to the highest pressure that was fitted for both.

Without vibrations, F1 is below F3 at every pressure from 0 to 7.00 GPa.

### How far to trust it

The polymorphs' order depends on the method and its settings, whose errors no bar here covers, so these runs say more about how the difference changes with pressure than about its sign. The warnings on the compression of F3 hold for this comparison too. The comparison leaves out polymorphs other than F3 and F1, vibrations, the orderings' entropy and decomposition into other compounds.
